# Simulated properties of Ga2Sb5F21, polymorph S5

The nominal charges in Ga2Sb5F21 are Ga +3, Sb +3 and F -1. A structure search gave the polymorphs and their orderings their names. “The learned potential” is the interatomic potential of that search. Our DFT code, like VASP, is a plane-wave DFT code. These logs supplement a report on the compound, whose other calculations supply the inputs that aren't derived here.

S5, an ordered state, as relaxed in r²SCAN+rVV10 with no U, in fractional coordinates:
P1; a 4.778, b 7.351, c 11.798, α 83.1, β 89.9, γ 89.4
Ga 0.938 0.472 0.440
Ga 0.928 0.212 0.269
Sb 0.650 0.058 0.989
Sb 0.144 0.551 0.005
Sb 0.884 0.119 0.685
Sb 0.375 0.629 0.697
Sb 0.469 0.828 0.325
F 0.844 0.955 0.846
F 0.619 0.262 0.767
F 0.359 0.722 0.860
F 0.978 0.211 0.968
F 0.174 0.020 0.242
F 0.711 0.413 0.314
F 0.148 0.270 0.395
F 0.388 0.693 0.090
F 0.116 0.454 0.778
F 0.677 0.154 0.156
F 0.889 0.866 0.065
F 0.473 0.402 0.980
F 0.692 0.663 0.465
F 0.190 0.501 0.557
F 0.727 0.311 0.545
F 0.269 0.883 0.457
F 0.134 0.634 0.331
F 0.717 0.049 0.372
F 0.564 0.979 0.648
F 0.128 0.377 0.164
F 0.050 0.788 0.670
Ga has 6 F at 1.87–1.94 Å; Sb has 4 or 5 F at 1.90–2.24 Å.
By those neighbours, the Ga polyhedra share edges with one another and form isolated groups; the Sb polyhedra share corners with one another and form isolated groups. All the bonds between cations and anions together form a three-dimensional network.

A calculation below may use another cell or other axes, or relax the structure again.

## Charges and bonding of Ga2Sb5F21 in polymorph S5

It is one ordered structure, in space group P1.

Bader's analysis divides space at the surfaces across which the electron density has no gradient, so that each nucleus has a basin. The basins were found in the density of all electrons, rebuilt from the projector-augmented waves, with the weights of Yu and Trinkle in critic2. The smooth valence density was then added up in them, since a grid can't resolve the cusps at the nuclei.

The cell has 28 atoms, and these vectors in Å, which fix the axes x, y and z and all fractional coordinates: a₁ = (4.7781, -0.0437, -0.0135); a₂ = (-0.0082, 7.3513, -0.0329); a₃ = (0.0188, 1.4637, 11.7070). The density is that of r²SCAN+rVV10 in VASP at 600 eV, on a 5×3×2 mesh of k-points, and is tabulated on a grid of 80×128×200 points.

```
       N       E                     dE             d eps       ncg     rms          rms(c)
DAV:   1    -0.280270269979E+03   -0.28027E+03   -0.60522E+00  8872   0.351E+01    0.312E+00
DAV:   2    -0.280140952136E+03    0.12932E+00   -0.12039E+00  9192   0.197E+01    0.119E+00
DAV:   3    -0.280149951431E+03   -0.89993E-02   -0.30790E-01  9600   0.704E+00    0.105E+00
DAV:   4    -0.280153969060E+03   -0.40176E-02   -0.52168E-02  9240   0.209E+00    0.120E+00
DAV:   5    -0.280155282493E+03   -0.13134E-02   -0.14053E-02  9600   0.733E-01    0.166E+00
DAV:   6    -0.280155508792E+03   -0.22630E-03   -0.11447E-02  8896   0.124E+00    0.102E+00
DAV:   7    -0.280155453071E+03    0.55721E-04   -0.74228E-03  9584   0.646E-01    0.794E-01
DAV:   8    -0.280155616788E+03   -0.16372E-03   -0.28187E-03  9232   0.283E-01    0.862E-01
DAV:   9    -0.280155651538E+03   -0.34750E-04   -0.14169E-03  7968   0.184E-01    0.844E-01
DAV:  10    -0.280155430018E+03    0.22152E-03   -0.10511E-03  7504   0.173E-01    0.639E-01
DAV:  11    -0.280154798988E+03    0.63103E-03   -0.10189E-03  7312   0.308E-01    0.240E-01
DAV:  12    -0.280154854634E+03   -0.55646E-04   -0.64634E-04  8448   0.140E-01    0.318E-01
DAV:  13    -0.280154798374E+03    0.56261E-04   -0.30319E-04  6408   0.813E-02    0.328E-01
DAV:  14    -0.280154678131E+03    0.12024E-03   -0.19501E-04  5680   0.846E-02    0.271E-01
DAV:  15    -0.280154500054E+03    0.17808E-03   -0.15937E-04  5368   0.695E-02    0.189E-01
DAV:  16    -0.280154301859E+03    0.19819E-03   -0.11947E-04  5032   0.710E-02    0.873E-02
DAV:  17    -0.280154212632E+03    0.89227E-04   -0.76143E-05  4608   0.610E-02    0.604E-02
DAV:  18    -0.280154168455E+03    0.44177E-04   -0.45055E-05  4272   0.544E-02    0.508E-02
DAV:  19    -0.280154166759E+03    0.16960E-05   -0.26720E-05  4272   0.477E-02
   1 F= -.28015417E+03 E0= -.28015417E+03  d E =-.928411E-29
```

This is critic2's table, with the atoms in order of atomic number. Volumes are in bohr³, each of 0.14818 Å³. The last column has the valence electrons in each basin, and the columns cp, ncp and mult, which label the sites, aren't used. Nor are Pop and Lap, the sums of the whole density and its Laplacian, which the cusps spoil.

```
* Integrated atomic properties
# Integrable properties 1 to 4
# Id   cp   ncp   Name  Z   mult     Volume            Pop             Lap          electrons
  1    1    1      F    9   --   9.61544928E+01  9.75031275E+00  7.18622278E-02  7.76422187E+00
  2    2    2      F    9   --   1.00111290E+02  9.69485591E+00 -6.33867163E-03  7.74568959E+00
  3    3    3      F    9   --   1.01504077E+02  9.76017838E+00  1.07672370E-02  7.77053479E+00
  4    4    4      F    9   --   9.59524399E+01  9.74566107E+00 -2.75312475E-03  7.73877699E+00
  5    5    5      F    9   --   9.28727747E+01  9.73643532E+00 -8.91741105E-02  7.75692551E+00
  6    6    6      F    9   --   9.98293825E+01  9.78333788E+00  3.15931414E-02  7.74354921E+00
  7    7    7      F    9   --   9.66583529E+01  9.73999513E+00 -3.83236053E-03  7.73160423E+00
  8    8    8      F    9   --   1.06179307E+02  9.78795999E+00  1.53499876E-01  7.73629707E+00
  9    9    9      F    9   --   9.88391983E+01  9.71797122E+00 -4.05242289E-01  7.74182831E+00
  10   10   10     F    9   --   8.93788788E+01  9.76681806E+00  5.78319980E-01  7.76408038E+00
  11   11   11     F    9   --   1.03066007E+02  9.86743693E+00 -2.12138358E-02  7.73773337E+00
  12   12   12     F    9   --   9.80208343E+01  9.74001398E+00  3.86317233E-02  7.74157162E+00
  13   13   13     F    9   --   9.19247560E+01  9.75507729E+00  7.94881651E-02  7.75493042E+00
  14   14   14     F    9   --   9.24641639E+01  9.75960839E+00 -4.37959979E-02  7.76728511E+00
  15   15   15     F    9   --   9.56913782E+01  9.83689523E+00  1.05668591E-01  7.75211053E+00
  16   16   16     F    9   --   9.87244202E+01  9.67748209E+00 -3.60003790E-02  7.70484579E+00
  17   17   17     F    9   --   9.52860518E+01  9.75430020E+00  1.07010547E-01  7.76150943E+00
  18   18   18     F    9   --   9.54122972E+01  9.70853151E+00 -3.47225830E-01  7.74758341E+00
  19   19   19     F    9   --   1.04022504E+02  9.70858483E+00 -4.56192706E-03  7.72956560E+00
  20   20   20     F    9   --   9.68674830E+01  9.77563691E+00 -1.65330169E-01  7.75292037E+00
  21   21   21     F    9   --   9.58187275E+01  9.88288767E+00 -1.18864910E-01  7.73565533E+00
  22   22   22     Ga   31  --   4.42671548E+01  2.92530473E+01  1.46687910E-02  1.08153940E+01
  23   23   23     Ga   31  --   4.45878104E+01  2.99716091E+01  5.86434562E-02  1.08090929E+01
  24   24   24     Sb   51  --   1.30551944E+02  4.77140029E+01 -3.50817853E-01  1.27470249E+01
  25   25   25     Sb   51  --   1.29840043E+02  4.70374684E+01  3.97935015E-01  1.27437852E+01
  26   26   26     Sb   51  --   1.36146765E+02  4.80166496E+01  2.00627448E-02  1.27484674E+01
  27   27   27     Sb   51  --   1.26772671E+02  4.70820655E+01  4.14117624E-02  1.27350019E+01
  28   28   28     Sb   51  --   1.19567904E+02  4.73964342E+01 -1.14411799E-01  1.27220158E+01
------------------------------------------------------------------------------------------------
  Sum                            2.77651311E+03  5.01421258E+02 -4.82734547E-11  2.48000001E+02
```

critic2 took 7.7 s, reading the grids included, with 16 threads (Intel(R) Xeon(R) Processor).

The basins hold 248.000 of the cell's 248 valence electrons, and fill 411.44 of its 411.44 Å³. An atom's charge is the valence count that the calculation gives it, less the electrons N in its basin. Its radius is that of a sphere of the basin's volume.

| Site | Atoms | Fractional position | Valence | N | Charge (e) | Volume (Å³) | Radius (Å) |
| --- | --- | --- | --- | --- | --- | --- | --- |
| Ga1 | 1 | 0.938 0.528 0.560 | 13 | 10.815 | +2.185 | 6.56 | 1.16 |
| Ga2 | 1 | 0.928 0.788 0.731 | 13 | 10.809 | +2.191 | 6.61 | 1.16 |
| Sb1 | 1 | 0.650 0.942 0.011 | 15 | 12.747 | +2.253 | 19.35 | 1.67 |
| Sb2 | 1 | 0.144 0.449 0.995 | 15 | 12.744 | +2.256 | 19.24 | 1.66 |
| Sb3 | 1 | 0.884 0.881 0.315 | 15 | 12.748 | +2.252 | 20.17 | 1.69 |
| Sb4 | 1 | 0.375 0.371 0.303 | 15 | 12.735 | +2.265 | 18.79 | 1.65 |
| Sb5 | 1 | 0.469 0.172 0.675 | 15 | 12.722 | +2.278 | 17.72 | 1.62 |
| F1 | 1 | 0.844 0.045 0.154 | 7 | 7.764 | -0.764 | 14.25 | 1.50 |
| F2 | 1 | 0.619 0.738 0.233 | 7 | 7.746 | -0.746 | 14.83 | 1.52 |
| F3 | 1 | 0.359 0.278 0.140 | 7 | 7.771 | -0.771 | 15.04 | 1.53 |
| F4 | 1 | 0.978 0.789 0.032 | 7 | 7.739 | -0.739 | 14.22 | 1.50 |
| F5 | 1 | 0.174 0.980 0.758 | 7 | 7.757 | -0.757 | 13.76 | 1.49 |
| F6 | 1 | 0.711 0.587 0.686 | 7 | 7.744 | -0.744 | 14.79 | 1.52 |
| F7 | 1 | 0.148 0.730 0.605 | 7 | 7.732 | -0.732 | 14.32 | 1.51 |
| F8 | 1 | 0.388 0.307 0.910 | 7 | 7.736 | -0.736 | 15.73 | 1.55 |
| F9 | 1 | 0.116 0.546 0.222 | 7 | 7.742 | -0.742 | 14.65 | 1.52 |
| F10 | 1 | 0.677 0.846 0.844 | 7 | 7.764 | -0.764 | 13.24 | 1.47 |
| F11 | 1 | 0.889 0.134 0.935 | 7 | 7.738 | -0.738 | 15.27 | 1.54 |
| F12 | 1 | 0.473 0.598 0.020 | 7 | 7.742 | -0.742 | 14.53 | 1.51 |
| F13 | 1 | 0.693 0.337 0.535 | 7 | 7.755 | -0.755 | 13.62 | 1.48 |
| F14 | 1 | 0.190 0.499 0.443 | 7 | 7.767 | -0.767 | 13.70 | 1.48 |
| F15 | 1 | 0.727 0.689 0.455 | 7 | 7.752 | -0.752 | 14.18 | 1.50 |
| F16 | 1 | 0.269 0.117 0.543 | 7 | 7.705 | -0.705 | 14.63 | 1.52 |
| F17 | 1 | 0.134 0.366 0.669 | 7 | 7.761 | -0.761 | 14.12 | 1.50 |
| F18 | 1 | 0.717 0.951 0.628 | 7 | 7.748 | -0.748 | 14.14 | 1.50 |
| F19 | 1 | 0.564 0.021 0.352 | 7 | 7.730 | -0.730 | 15.41 | 1.54 |
| F20 | 1 | 0.128 0.623 0.836 | 7 | 7.753 | -0.753 | 14.35 | 1.51 |
| F21 | 1 | 0.050 0.212 0.330 | 7 | 7.736 | -0.736 | 14.20 | 1.50 |

For an error bar the charges were found again in r²SCAN with lighter settings: 500 eV, a 2×2×1 mesh, a grid of 72×108×162 points and no rVV10.

```
* Integrated atomic properties
# Integrable properties 1 to 4
# Id   cp   ncp   Name  Z   mult     Volume            Pop             Lap          electrons
  1    1    1      F    9   --   9.54650764E+01  9.93535494E+00 -1.50317872E-01  7.76279277E+00
  2    2    2      F    9   --   1.00012522E+02  9.71722818E+00  9.98077310E-02  7.74584725E+00
  3    3    3      F    9   --   1.00599553E+02  9.76038989E+00  3.79790425E+00  7.76846743E+00
  4    4    4      F    9   --   9.60890995E+01  9.74225530E+00 -1.14944789E-01  7.74001172E+00
  5    5    5      F    9   --   9.30196148E+01  9.73902211E+00 -6.05825899E-03  7.75818770E+00
  6    6    6      F    9   --   1.00414089E+02  9.73585941E+00 -1.82133787E-02  7.74510787E+00
  7    7    7      F    9   --   9.67706926E+01  9.75528644E+00 -5.22559748E-02  7.73240309E+00
  8    8    8      F    9   --   1.06292340E+02  9.71067013E+00  5.24675373E-01  7.73719923E+00
  9    9    9      F    9   --   9.85934105E+01  9.80297446E+00  3.97705537E-01  7.74112678E+00
  10   10   10     F    9   --   8.88996227E+01  9.71465841E+00 -4.10427458E-02  7.76168313E+00
  11   11   11     F    9   --   1.03137329E+02  9.67016458E+00 -2.78066650E-02  7.73823377E+00
  12   12   12     F    9   --   9.82217796E+01  9.75070131E+00 -8.41204080E-02  7.74283457E+00
  13   13   13     F    9   --   9.20010792E+01  9.69224628E+00  5.04408135E-02  7.75564261E+00
  14   14   14     F    9   --   9.20820174E+01  9.74917184E+00  8.96941916E-01  7.76590850E+00
  15   15   15     F    9   --   9.53853114E+01  9.67648483E+00 -1.55694444E-01  7.75115549E+00
  16   16   16     F    9   --   9.84435470E+01  9.67933848E+00 -1.05238638E+00  7.70421580E+00
  17   17   17     F    9   --   9.53784805E+01  9.68546317E+00 -4.34486583E-01  7.76256451E+00
  18   18   18     F    9   --   9.54182923E+01  9.68330271E+00 -1.35467672E-01  7.74846898E+00
  19   19   19     F    9   --   1.04226432E+02  9.74565528E+00 -4.07366294E-01  7.73049361E+00
  20   20   20     F    9   --   9.62300899E+01  9.68741740E+00  1.59570241E-01  7.75093133E+00
  21   21   21     F    9   --   9.60162741E+01  9.67268306E+00 -1.04155445E+00  7.73756963E+00
  22   22   22     Ga   31  --   4.42898246E+01  2.75971203E+01 -1.32066945E-02  1.08162750E+01
  23   23   23     Ga   31  --   4.46515720E+01  2.79240065E+01  3.57497169E-02  1.08106129E+01
  24   24   24     Sb   51  --   1.31237837E+02  4.72943115E+01  4.10630054E-01  1.27478193E+01
  25   25   25     Sb   51  --   1.30668048E+02  4.66750021E+01 -1.07509447E-01  1.27440861E+01
  26   26   26     Sb   51  --   1.36770902E+02  4.84831466E+01  4.92593007E-01  1.27474119E+01
  27   27   27     Sb   51  --   1.26989555E+02  8.52990290E+01 -2.70987821E+00  1.27356644E+01
  28   28   28     Sb   51  --   1.19208715E+02  4.68187256E+01 -3.13708376E-01  1.27172910E+01
------------------------------------------------------------------------------------------------
  Sum                            2.77651311E+03  5.34397670E+02 -2.32909803E-11  2.48000006E+02
```

critic2 took 3.5 s, reading the grids included, with 16 threads (AMD EPYC).

Then they were found with those settings in the hybrid HSE06.

```
       N       E                     dE             d eps       ncg     rms          rms(c)
DAV:   1    -0.168866163767E+03   -0.16887E+03   -0.35225E+00  2160   0.139E+01    0.111E+00
DAV:   2    -0.168926211416E+03   -0.60048E-01   -0.45767E-01  2295   0.526E+00    0.157E+00
DAV:   3    -0.168928820784E+03   -0.26094E-02   -0.21919E-02  2130   0.102E+00    0.143E+00
DAV:   4    -0.168928932050E+03   -0.11127E-03   -0.22527E-03  1350   0.397E-01    0.115E+00
DAV:   5    -0.168929024824E+03   -0.92774E-04   -0.53379E-04  1005   0.348E-01    0.875E-01
DAV:   6    -0.168929133302E+03   -0.10848E-03   -0.44103E-04   870   0.345E-01    0.658E-01
DAV:   7    -0.168929231806E+03   -0.98504E-04   -0.40916E-04   780   0.411E-01    0.498E-01
DAV:   8    -0.168929327437E+03   -0.95632E-04   -0.53274E-04   870   0.376E-01    0.375E-01
DAV:   9    -0.168929400282E+03   -0.72845E-04   -0.35486E-04   780   0.372E-01    0.285E-01
DAV:  10    -0.168929456004E+03   -0.55722E-04   -0.30099E-04   780   0.349E-01    0.215E-01
DAV:  11    -0.168929502559E+03   -0.46555E-04   -0.28378E-04   780   0.321E-01    0.166E-01
DAV:  12    -0.168929539257E+03   -0.36698E-04   -0.24047E-04   780   0.311E-01    0.126E-01
DAV:  13    -0.168929570714E+03   -0.31457E-04   -0.22514E-04   780   0.277E-01    0.997E-02
DAV:  14    -0.168929595827E+03   -0.25113E-04   -0.19038E-04   780   0.275E-01
   1 F= -.16892960E+03 E0= -.16892960E+03  d E =-.123126E-11
```

```
* Integrated atomic properties
# Integrable properties 1 to 4
# Id   cp   ncp   Name  Z   mult     Volume            Pop             Lap          electrons
  1    1    1      F    9   --   9.58324631E+01  9.94740288E+00 -1.40652332E-01  7.77480984E+00
  2    2    2      F    9   --   1.00374469E+02  9.72797794E+00  8.52506868E-02  7.75646689E+00
  3    3    3      F    9   --   1.01064357E+02  9.77348638E+00  3.36681373E+00  7.78149463E+00
  4    4    4      F    9   --   9.63566607E+01  9.75134796E+00 -8.97954716E-02  7.74906324E+00
  5    5    5      F    9   --   9.32404531E+01  9.74768312E+00 -3.68809493E-02  7.76667398E+00
  6    6    6      F    9   --   1.00735231E+02  9.74387693E+00 -1.65959359E-02  7.75286292E+00
  7    7    7      F    9   --   9.70219715E+01  9.76283703E+00 -3.94379276E-02  7.73962788E+00
  8    8    8      F    9   --   1.06597609E+02  9.72073373E+00  5.82301969E-01  7.74719732E+00
  9    9    9      F    9   --   9.89567353E+01  9.81350553E+00  5.20880240E-01  7.75157739E+00
  10   10   10     F    9   --   8.91071866E+01  9.72355724E+00 -9.98738824E-03  7.77041965E+00
  11   11   11     F    9   --   1.03517410E+02  9.68034417E+00 -2.95909346E-02  7.74836341E+00
  12   12   12     F    9   --   9.84659815E+01  9.76022261E+00 -8.14385208E-02  7.75230123E+00
  13   13   13     F    9   --   9.23085939E+01  9.70303021E+00  5.22658411E-02  7.76614291E+00
  14   14   14     F    9   --   9.22776536E+01  9.75775440E+00  8.50995705E-01  7.77428833E+00
  15   15   15     F    9   --   9.56478475E+01  9.68676740E+00 -1.22383601E-01  7.76113446E+00
  16   16   16     F    9   --   9.86228794E+01  9.68619023E+00 -1.09071986E+00  7.71074908E+00
  17   17   17     F    9   --   9.56519163E+01  9.69466785E+00 -4.06121009E-01  7.77153290E+00
  18   18   18     F    9   --   9.56789799E+01  9.69316160E+00 -1.58006789E-01  7.75797697E+00
  19   19   19     F    9   --   1.04498980E+02  9.75536693E+00 -5.25535269E-01  7.73998199E+00
  20   20   20     F    9   --   9.64659423E+01  9.69629004E+00  1.48848428E-01  7.75964104E+00
  21   21   21     F    9   --   9.62188375E+01  9.68240033E+00 -1.05721994E+00  7.74706522E+00
  22   22   22     Ga   31  --   4.37966830E+01  2.75778880E+01 -1.40251354E-02  1.07972882E+01
  23   23   23     Ga   31  --   4.41456262E+01  2.79046137E+01  3.52339810E-02  1.07914836E+01
  24   24   24     Sb   51  --   1.30348887E+02  4.72624361E+01  3.68985988E-01  1.27166940E+01
  25   25   25     Sb   51  --   1.29616783E+02  4.66415443E+01 -2.17540496E-01  1.27113892E+01
  26   26   26     Sb   51  --   1.35748636E+02  4.84509016E+01  4.79476009E-01  1.27157399E+01
  27   27   27     Sb   51  --   1.26033544E+02  8.52660864E+01 -2.08375626E+00  1.27038862E+01
  28   28   28     Sb   51  --   1.18180789E+02  4.67852176E+01 -3.71364758E-01  1.26841541E+01
------------------------------------------------------------------------------------------------
  Sum                            2.77651311E+03  5.34397292E+02 -6.26265151E-11  2.48000006E+02
```

The error bar is the root of the sum of the squares of the two changes in each element's mean. It covers the settings and the choice between these two functionals, and not the choice of how to divide space.

| Element | First run (e) | Lighter settings (e) | HSE06 (e) | ± |
| --- | --- | --- | --- | --- |
| Ga | +2.188 | +2.187 | +2.206 | 0.019 |
| Sb | +2.261 | +2.262 | +2.294 | 0.032 |
| F | -0.747 | -0.747 | -0.756 | 0.009 |

Hirshfeld's rule divides space otherwise. It shares the density at each point among the atoms in proportion to their free, neutral densities, and usually gives smaller charges. Here it was applied to the smooth valence density of the first run.

```
* Integrated atomic properties
# Integrable properties 1 to 4
# Id   cp   ncp   Name  Z   mult     Volume            Pop             Lap          electrons
  1    1    1      F    9   --   6.66138870E+01  9.19708028E+00 -2.22383496E+00  7.20746203E+00
  2    2    2      F    9   --   6.97953198E+01  9.18278438E+00 -2.01280180E+00  7.22982125E+00
  3    3    3      F    9   --   6.86209545E+01  9.21425955E+00 -2.19221113E+00  7.22153856E+00
  4    4    4      F    9   --   6.76641762E+01  9.22933934E+00 -2.04425894E+00  7.21831215E+00
  5    5    5      F    9   --   6.38307234E+01  9.18069312E+00 -2.19354931E+00  7.19694239E+00
  6    6    6      F    9   --   6.93645976E+01  9.24939739E+00 -2.02593711E+00  7.20560659E+00
  7    7    7      F    9   --   6.90516007E+01  9.20927801E+00 -1.98976232E+00  7.19654684E+00
  8    8    8      F    9   --   7.36131940E+01  9.28880068E+00 -1.94003141E+00  7.23303630E+00
  9    9    9      F    9   --   6.95629553E+01  9.21071250E+00 -1.99139838E+00  7.23072157E+00
  10   10   10     F    9   --   6.17299516E+01  9.20852471E+00 -2.21947344E+00  7.20174872E+00
  11   11   11     F    9   --   7.22553499E+01  9.36558699E+00 -1.96791534E+00  7.23182006E+00
  12   12   12     F    9   --   6.85952759E+01  9.22265088E+00 -2.05590843E+00  7.22011838E+00
  13   13   13     F    9   --   6.37072953E+01  9.20092514E+00 -2.18761009E+00  7.19680444E+00
  14   14   14     F    9   --   6.29813906E+01  9.20528054E+00 -2.19726639E+00  7.20883411E+00
  15   15   15     F    9   --   6.67247881E+01  9.29112798E+00 -2.15383708E+00  7.20245171E+00
  16   16   16     F    9   --   7.35482320E+01  9.20038912E+00 -1.81402319E+00  7.22323502E+00
  17   17   17     F    9   --   6.48803786E+01  9.19959759E+00 -2.19679621E+00  7.20278465E+00
  18   18   18     F    9   --   6.68001917E+01  9.16117292E+00 -2.13969152E+00  7.19620193E+00
  19   19   19     F    9   --   7.23235140E+01  9.19798800E+00 -1.99720223E+00  7.21473029E+00
  20   20   20     F    9   --   6.60146845E+01  9.22653291E+00 -2.17755303E+00  7.19966968E+00
  21   21   21     F    9   --   6.77520126E+01  9.36043928E+00 -2.08564198E+00  7.20895694E+00
  22   22   22     Ga   31  --   1.29314902E+02  3.09217885E+01  6.22636134E+00  1.24971822E+01
  23   23   23     Ga   31  --   1.31913732E+02  3.16345202E+01  6.27238179E+00  1.24850125E+01
  24   24   24     Sb   51  --   2.17059142E+02  4.92831905E+01  6.25520003E+00  1.43279242E+01
  25   25   25     Sb   51  --   2.23647610E+02  4.85977533E+01  6.26545877E+00  1.43154473E+01
  26   26   26     Sb   51  --   2.27523508E+02  4.95634787E+01  6.14567920E+00  1.43070464E+01
  27   27   27     Sb   51  --   2.15428637E+02  4.86437490E+01  6.24412939E+00  1.43082218E+01
  28   28   28     Sb   51  --   2.06195102E+02  4.89742161E+01  6.39749376E+00  1.43118230E+01
------------------------------------------------------------------------------------------------
  Sum                            2.77651311E+03  5.01421258E+02  3.41637829E-10  2.48000001E+02
```

critic2 took 13.0 s, reading the grids included, with 16 threads (Intel(R) Xeon(R) Processor).

| Element | Valence | Mean N | Hirshfeld charge (e) | Bader charge (e) |
| --- | --- | --- | --- | --- |
| Ga | 13 | 12.491 | +0.509 | +2.188 |
| Sb | 15 | 14.314 | +0.686 | +2.261 |
| F | 7 | 7.212 | -0.212 | -0.747 |

The nominal charges are oxidation states that were assumed with the composition, and not calculated, so they need not be this structure's. Against them the mean Bader charges are Ga +2.19 for +3 (73%), Sb +2.26 for +3 (75%) and F -0.75 for -1 (75%).

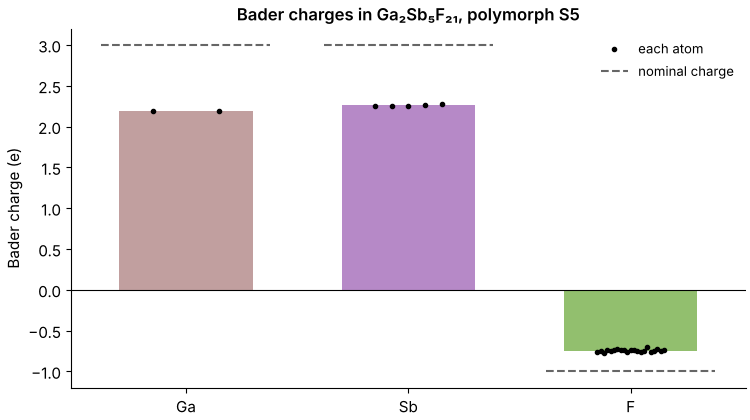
The Bader charge of each atom (dots) and each element's mean (bars), with the assumed nominal charges (dashed).

Neighbours are pairs with no third atom in the sphere that they span, and within 1.2 times either atom's nearest distance, with each distance scaled by the two covalent radii. A contact with under a fifth of the density of the densest one between the same elements is left out, as is one whose line dips twice. Along each pair's straight line the density of all electrons was interpolated, and its least value found. That lies close to the bond critical point of an unbent bond. It is low where closed shells touch, and higher where electrons are shared. Its place divides the distance into two radii.

| Pair | Distance (Å) | In the cell | Least density (e/Å³) | First radius (Å) | Second radius (Å) |
| --- | --- | --- | --- | --- | --- |
| Ga1–F14 | 1.867 | 1 | 0.677 | 0.91 | 0.95 |
| Ga1–F13 | 1.871 | 1 | 0.685 | 0.92 | 0.95 |
| Ga2–F10 | 1.884 | 1 | 0.652 | 0.92 | 0.96 |
| Ga2–F5 | 1.885 | 1 | 0.649 | 0.92 | 0.96 |
| Ga2–F20 | 1.891 | 1 | 0.637 | 0.93 | 0.96 |
| Ga1–F17 | 1.896 | 1 | 0.635 | 0.93 | 0.97 |
| Ga1–F15 | 1.900 | 1 | 0.633 | 0.93 | 0.97 |
| Ga2–F18 | 1.901 | 1 | 0.633 | 0.93 | 0.97 |
| Ga1–F7 | 1.907 | 1 | 0.634 | 0.92 | 0.99 |
| Ga2–F7 | 1.911 | 1 | 0.627 | 0.92 | 0.99 |
| Ga2–F6 | 1.920 | 1 | 0.612 | 0.94 | 0.98 |
| Ga1–F6 | 1.939 | 1 | 0.584 | 0.93 | 1.01 |
| Sb5–F16 | 1.901 | 1 | 0.924 | 0.97 | 0.93 |
| Sb3–F19 | 1.931 | 1 | 0.849 | 0.98 | 0.95 |
| Sb2–F8 | 1.934 | 1 | 0.847 | 0.99 | 0.95 |
| Sb1–F4 | 1.937 | 1 | 0.831 | 1.01 | 0.93 |
| Sb1–F11 | 1.939 | 1 | 0.832 | 1.01 | 0.93 |
| Sb4–F21 | 1.939 | 1 | 0.826 | 1.01 | 0.93 |
| Sb2–F12 | 1.946 | 1 | 0.815 | 1.01 | 0.93 |
| Sb4–F9 | 1.953 | 1 | 0.810 | 1.00 | 0.96 |
| Sb3–F2 | 1.959 | 1 | 0.792 | 1.02 | 0.94 |
| Sb4–F3 | 2.120 | 1 | 0.539 | 1.08 | 1.04 |
| Sb3–F1 | 2.136 | 1 | 0.515 | 1.09 | 1.05 |
| Sb5–F5 | 2.142 | 1 | 0.502 | 1.09 | 1.05 |
| Sb1–F1 | 2.143 | 1 | 0.505 | 1.09 | 1.05 |
| Sb5–F18 | 2.143 | 1 | 0.509 | 1.09 | 1.05 |
| Sb2–F20 | 2.146 | 1 | 0.492 | 1.09 | 1.05 |
| Sb5–F17 | 2.155 | 1 | 0.491 | 1.10 | 1.06 |
| Sb3–F15 | 2.164 | 1 | 0.484 | 1.10 | 1.06 |
| Sb1–F10 | 2.175 | 1 | 0.462 | 1.11 | 1.07 |
| Sb4–F14 | 2.187 | 1 | 0.446 | 1.12 | 1.07 |
| Sb5–F13 | 2.201 | 1 | 0.448 | 1.12 | 1.08 |
| Sb2–F3 | 2.242 | 1 | 0.410 | 1.14 | 1.10 |

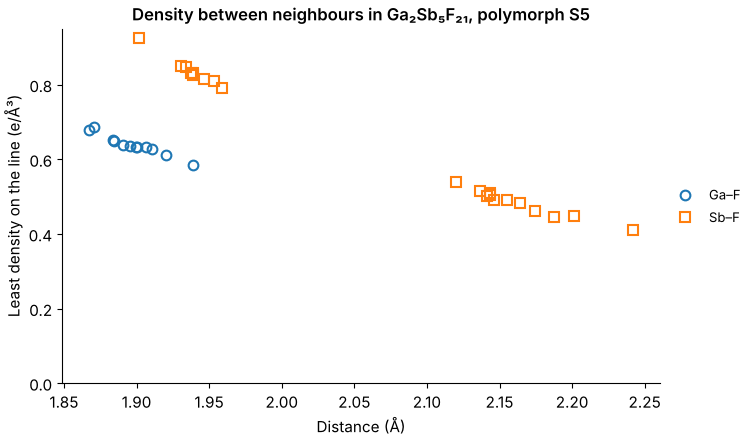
The least electron density on the straight line between each pair of neighbours, against their distance.

This is the density in e/Å³ along the densest contact of each pair of elements, against the share of the way from the first atom to the second.

| Share | Ga–F, 1.87 Å | Sb–F, 1.90 Å |
| --- | --- | --- |
| 0.15 | 51.5 | 40.2 |
| 0.20 | 24.2 | 26.3 |
| 0.25 | 10 | 15.1 |
| 0.30 | 4.19 | 7.34 |
| 0.35 | 1.91 | 3.49 |
| 0.40 | 1.04 | 1.81 |
| 0.45 | 0.733 | 1.14 |
| 0.50 | 0.691 | 0.931 |
| 0.55 | 0.819 | 0.975 |
| 0.60 | 1.13 | 1.24 |
| 0.65 | 1.7 | 1.75 |
| 0.70 | 2.65 | 2.61 |
| 0.75 | 4.23 | 4.05 |
| 0.80 | 6.66 | 6.29 |
| 0.85 | 9.94 | 9.35 |

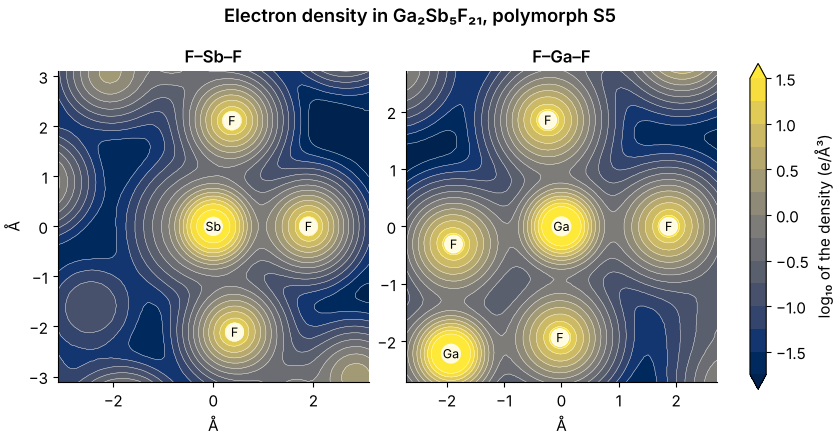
The density of all electrons in planes through F–Sb–F and F–Ga–F, with contours a quarter of a decade apart. Atoms within 0.35 Å of a plane are labelled.

The electron localisation function, ELF, is near 1 where electrons pair, 0.5 in a uniform gas, and near 0 between closed shells. It was found from the smooth valence orbitals on a grid of 30×48×72 points, so it is only qualitative near a nucleus, and means nothing inside the cores. These are its values along the same lines.

| Share | Ga–F | Sb–F |
| --- | --- | --- |
| 0.25 | 0.04 | 0.03 |
| 0.30 | 0.10 | 0.09 |
| 0.35 | 0.15 | 0.17 |
| 0.40 | 0.15 | 0.24 |
| 0.45 | 0.14 | 0.28 |
| 0.50 | 0.20 | 0.33 |
| 0.55 | 0.42 | 0.44 |
| 0.60 | 0.67 | 0.60 |
| 0.65 | 0.79 | 0.74 |
| 0.70 | 0.82 | 0.79 |
| 0.75 | 0.80 | 0.77 |

| Pair | Mean ELF where the density is least |
| --- | --- |
| Ga–F | 0.16 |
| Sb–F | 0.25 |

Its maxima above 0.6 that lie over 0.45 Å from every nucleus mark bonding pairs, lone pairs, or the closed outer shell of an anion or a cation. One this close to a heavy atom can lie inside its core. In a void with almost no density the function is unreliable. Those over 0.5 Å beyond the nearest atom's covalent radius aren't listed. This is the highest beside each site.

| Nearest site | ELF | Fractional position | Distance (Å) | Next nearest | Its distance (Å) |
| --- | --- | --- | --- | --- | --- |
| Sb1 | 0.90 | 0.367 0.979 0.042 | 1.44 | F4 | 2.33 |
| Sb5 | 0.90 | 0.667 0.250 0.750 | 1.45 | F8 | 2.40 |
| Sb2 | 0.89 | 0.867 0.396 0.042 | 1.46 | F12 | 2.40 |
| Sb3 | 0.89 | 0.167 0.833 0.347 | 1.43 | F19 | 2.34 |
| Sb4 | 0.89 | 0.667 0.417 0.319 | 1.45 | F21 | 2.38 |
| F6 | 0.86 | 0.600 0.604 0.681 | 0.55 | Ga2 | 2.19 |
| F17 | 0.86 | 0.133 0.396 0.708 | 0.54 | Ga1 | 2.12 |
| F7 | 0.86 | 0.267 0.729 0.611 | 0.57 | Ga2 | 2.23 |
| F5 | 0.86 | 0.200 0.979 0.806 | 0.57 | Ga2 | 2.17 |
| F18 | 0.86 | 0.700 0.938 0.583 | 0.55 | Ga2 | 2.23 |
| F10 | 0.86 | 0.600 0.792 0.847 | 0.54 | Ga2 | 2.09 |
| F15 | 0.86 | 0.633 0.708 0.472 | 0.52 | Ga1 | 2.15 |
| F20 | 0.86 | 0.233 0.625 0.819 | 0.54 | Ga2 | 2.09 |
| F1 | 0.86 | 0.933 0.083 0.139 | 0.53 | Sb1 | 2.35 |
| F3 | 0.86 | 0.467 0.271 0.125 | 0.55 | Sb4 | 2.35 |
| F16 | 0.86 | 0.333 0.083 0.514 | 0.55 | Sb5 | 2.17 |
| F21 | 0.86 | 0.033 0.208 0.375 | 0.53 | Sb4 | 2.13 |
| F4 | 0.86 | 0.033 0.812 0.069 | 0.56 | Sb1 | 2.15 |
| F19 | 0.86 | 0.500 0.000 0.389 | 0.54 | Sb3 | 2.26 |
| F13 | 0.86 | 0.767 0.292 0.514 | 0.57 | Ga1 | 2.05 |
| F12 | 0.86 | 0.533 0.562 0.056 | 0.55 | Sb2 | 2.18 |
| F11 | 0.86 | 0.867 0.146 0.889 | 0.55 | Sb1 | 2.20 |
| F8 | 0.86 | 0.467 0.354 0.889 | 0.55 | Sb2 | 2.17 |
| F14 | 0.85 | 0.267 0.542 0.458 | 0.53 | Ga1 | 1.97 |
| F2 | 0.85 | 0.667 0.688 0.208 | 0.55 | Sb3 | 2.25 |
| F9 | 0.85 | 0.167 0.604 0.194 | 0.56 | Sb4 | 2.25 |

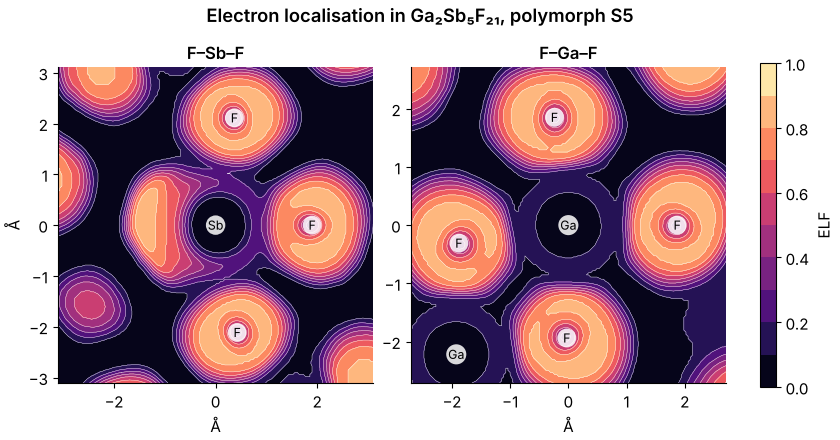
The electron localisation function of the valence electrons in planes through F–Sb–F and F–Ga–F. Atoms within 0.35 Å of a plane are labelled, and values inside their cores mean nothing. Any specks or ragged edges where the density is low are numerical noise.

VASP averages an electron's electrostatic energy in the smooth density over a small sphere round each nucleus. Between atoms of one element, a lower energy tends to bind the core electrons more tightly. It isn't a core level, which also feels exchange and correlation, and the true shape of the atom's own shells inside its sphere. So calculated core levels can split by more or less. These are VASP's values in eV, with the atoms in order of atomic number.

```
 average (electrostatic) potential at core
       1-120.5647       2-120.1810       3-120.3909       4-120.2428       5-120.6685
       6-120.4306       7-120.4556       8-119.9588       9-120.1281      10-120.6404
      11-120.0118      12-120.1904      13-120.6406      14-120.5287      15-120.4812
      16-119.7455      17-120.4949      18-120.4262      19-120.2273      20-120.5073
      21-120.3448      22-118.7948      23-118.8384      24 -90.8238      25 -90.7730
      26 -90.8522      27 -90.8732      28 -90.7965
```

| Site | Energy at the core (eV) | Below the element's mean (eV) | Madelung potential of the Bader charges (V) | Of the nominal charges (V) |
| --- | --- | --- | --- | --- |
| Ga1 | -118.795 | -0.02 | -22.59 | -30.38 |
| Ga2 | -118.838 | +0.02 | -23.01 | -30.90 |
| Sb1 | -90.824 | 0.00 | -20.29 | -27.12 |
| Sb2 | -90.773 | -0.05 | -20.56 | -27.45 |
| Sb3 | -90.852 | +0.03 | -20.57 | -27.62 |
| Sb4 | -90.873 | +0.05 | -20.74 | -27.71 |
| Sb5 | -90.796 | -0.03 | -20.73 | -27.38 |
| F1 | -120.565 | +0.22 | +9.07 | +11.74 |
| F2 | -120.181 | -0.16 | +8.39 | +11.03 |
| F3 | -120.391 | +0.05 | +9.10 | +11.69 |
| F4 | -120.243 | -0.10 | +8.28 | +11.06 |
| F5 | -120.668 | +0.32 | +9.60 | +12.96 |
| F6 | -120.431 | +0.08 | +9.84 | +13.83 |
| F7 | -120.456 | +0.11 | +9.25 | +13.09 |
| F8 | -119.959 | -0.39 | +8.05 | +10.83 |
| F9 | -120.128 | -0.22 | +8.33 | +10.98 |
| F10 | -120.640 | +0.29 | +9.89 | +13.36 |
| F11 | -120.012 | -0.33 | +8.34 | +11.20 |
| F12 | -120.190 | -0.16 | +8.16 | +10.86 |
| F13 | -120.641 | +0.29 | +9.64 | +12.99 |
| F14 | -120.529 | +0.18 | +9.77 | +13.07 |
| F15 | -120.481 | +0.14 | +9.31 | +12.67 |
| F16 | -119.746 | -0.60 | +5.90 | +8.15 |
| F17 | -120.495 | +0.15 | +9.80 | +13.27 |
| F18 | -120.426 | +0.08 | +8.72 | +11.82 |
| F19 | -120.227 | -0.12 | +7.31 | +9.67 |
| F20 | -120.507 | +0.16 | +9.21 | +12.61 |
| F21 | -120.345 | 0.00 | +7.78 | +10.22 |

The Madelung potentials are Ewald sums over point charges at the other nuclei. A higher one binds electrons more tightly, but it leaves out the atom's own charge and the shapes of its neighbours, so it need not follow small shifts. Their energy, E = ½ Σ qV, is -8.39 eV per atom with the Bader charges and -15.05 with the nominal ones.

## Thermal expansion and heat capacity of polymorph S5

The phonons here are calculated in the learned interatomic potential that was used for the structure search.

A harmonic crystal doesn't expand. A real one does because its frequencies change with strain, so that straining it can lower the phonons' free energy at the cost of some elastic energy. Two routes are taken. The first expands to first order about the static structure, which gives every direction. The second finds the least of the free energy over several volumes, which also gives the bulk modulus against temperature, but it keeps the static shape of the cell at each volume. Neither includes the change of frequency that the phonons' own amplitudes bring.

### Polymorph S5

The structure (P1, 28 atoms) was taken from DFT and relaxed again in the learned potential, since phonons need a structure at rest in the forces that are used. Its volume went from 14.694 to 15.033 Å³ per atom, a change of 2.3%, and the furthest that an atom moved within the cell was 0.117 Å. The conventional cell is then a = 4.862, b = 7.363 and c = 11.857 Å, with α = 82.6°, β = 90.4° and γ = 90.5°.

The force constants come from moving each of the 28 atoms of the primitive cell by ±0.02 Å along three axes, in a supercell of 2548 atoms. On a mesh of 12×8×6 wave vectors, which avoids Γ, the frequencies reach 20.02 THz and average 8.16 THz. As interpolated, the lowest is imaginary, at 0.38i THz, and the 0.04% of the modes that are imaginary or under 0.1 THz are left out of every sum.



The mesh's modes are spread as follows, per atom of the crystal. Each mode is divided among the elements by their shares of its kinetic energy.

| Frequency (THz) | All | F | Ga | Sb |
| --- | --- | --- | --- | --- |
| 0.00 to 0.67 | 0.0159 | 0.0058 | 0.0019 | 0.0082 |
| 0.67 to 1.33 | 0.0969 | 0.0374 | 0.0103 | 0.0491 |
| 1.33 to 2.00 | 0.1753 | 0.0728 | 0.0129 | 0.0897 |
| 2.00 to 2.67 | 0.1851 | 0.0885 | 0.0090 | 0.0877 |
| 2.67 to 3.34 | 0.1730 | 0.0950 | 0.0083 | 0.0696 |
| 3.34 to 4.00 | 0.1753 | 0.1182 | 0.0091 | 0.0481 |
| 4.00 to 4.67 | 0.1582 | 0.1192 | 0.0088 | 0.0302 |
| 4.67 to 5.34 | 0.1489 | 0.1208 | 0.0116 | 0.0165 |
| 5.34 to 6.01 | 0.1316 | 0.1085 | 0.0114 | 0.0117 |
| 6.01 to 6.67 | 0.1285 | 0.1066 | 0.0121 | 0.0098 |
| 6.67 to 7.34 | 0.1554 | 0.1313 | 0.0123 | 0.0117 |
| 7.34 to 8.01 | 0.1859 | 0.1536 | 0.0128 | 0.0194 |
| 8.01 to 8.68 | 0.1381 | 0.1132 | 0.0111 | 0.0138 |
| 8.68 to 9.34 | 0.0931 | 0.0776 | 0.0099 | 0.0057 |
| 9.34 to 10.01 | 0.1050 | 0.0893 | 0.0105 | 0.0051 |
| 10.01 to 10.68 | 0.0733 | 0.0611 | 0.0077 | 0.0044 |
| 10.68 to 11.34 | 0.0889 | 0.0783 | 0.0051 | 0.0055 |
| 11.34 to 12.01 | 0.0693 | 0.0611 | 0.0050 | 0.0033 |
| 12.01 to 12.68 | 0.0456 | 0.0424 | 0.0024 | 0.0008 |
| 12.68 to 13.35 | 0.0454 | 0.0410 | 0.0038 | 0.0006 |
| 13.35 to 14.01 | 0.0030 | 0.0027 | 0.0002 | 0.0000 |
| 14.01 to 14.68 | 0.0837 | 0.0686 | 0.0144 | 0.0006 |
| 14.68 to 15.35 | 0.0583 | 0.0489 | 0.0088 | 0.0006 |
| 15.35 to 16.02 | 0.0389 | 0.0331 | 0.0049 | 0.0010 |
| 16.02 to 16.68 | 0.1059 | 0.0928 | 0.0049 | 0.0081 |
| 16.68 to 17.35 | 0.0706 | 0.0629 | 0.0006 | 0.0071 |
| 17.35 to 18.02 | 0.0750 | 0.0688 | 0.0020 | 0.0042 |
| 18.02 to 18.69 | 0.0805 | 0.0696 | 0.0010 | 0.0099 |
| 18.69 to 19.35 | 0.0585 | 0.0500 | 0.0006 | 0.0079 |
| 19.35 to 20.02 | 0.0357 | 0.0305 | 0.0004 | 0.0049 |

#### Heat capacity and entropy

With x = hν/kT, a mode adds k·x²eˣ/(eˣ − 1)² to the heat capacity, k[x/(eˣ − 1) − ln(1 − e⁻ˣ)] to the entropy, and hν/2 + kT ln(1 − e⁻ˣ) to the free energy. These are averaged over the mesh, and given per atom. The mean square frequency is 94.77 THz², which corresponds to a Debye temperature of (h/k)·√(5⟨ν²⟩/3) = 603 K.

| T (K) | Free energy (meV) | Energy (meV) | Entropy (k) | Cv (k) | Cv (J/(g K)) |
| --- | --- | --- | --- | --- | --- |
| 0 | 50.61 | 50.61 | 0.0000 | 0.0000 | 0.0000 |
| 30 | 50.47 | 50.90 | 0.1635 | 0.3210 | 0.0651 |
| 40 | 50.28 | 51.25 | 0.2788 | 0.4883 | 0.0991 |
| 50 | 49.99 | 51.74 | 0.4054 | 0.6515 | 0.1322 |
| 75 | 48.76 | 53.55 | 0.7422 | 1.0263 | 0.2083 |
| 100 | 46.79 | 56.12 | 1.0824 | 1.3441 | 0.2728 |
| 125 | 44.10 | 59.31 | 1.4115 | 1.6075 | 0.3262 |
| 150 | 40.72 | 63.01 | 1.7245 | 1.8250 | 0.3703 |
| 200 | 32.03 | 71.62 | 2.2972 | 2.1514 | 0.4366 |
| 250 | 21.02 | 81.40 | 2.8026 | 2.3721 | 0.4814 |
| 300 | 7.96 | 91.97 | 3.2493 | 2.5229 | 0.5120 |
| 350 | −6.91 | 103.08 | 3.6466 | 2.6282 | 0.5333 |
| 400 | −23.40 | 114.57 | 4.0027 | 2.7035 | 0.5486 |
| 450 | −41.35 | 126.34 | 4.3245 | 2.7587 | 0.5598 |
| 500 | −60.62 | 138.32 | 4.6174 | 2.8003 | 0.5683 |
| 600 | −102.70 | 162.72 | 5.1334 | 2.8571 | 0.5798 |
| 700 | −148.89 | 187.50 | 5.5767 | 2.8929 | 0.5871 |
| 800 | −198.65 | 212.54 | 5.9646 | 2.9168 | 0.5919 |
| 900 | −251.56 | 237.75 | 6.3092 | 2.9335 | 0.5953 |
| 1000 | −307.29 | 263.09 | 6.6189 | 2.9456 | 0.5978 |

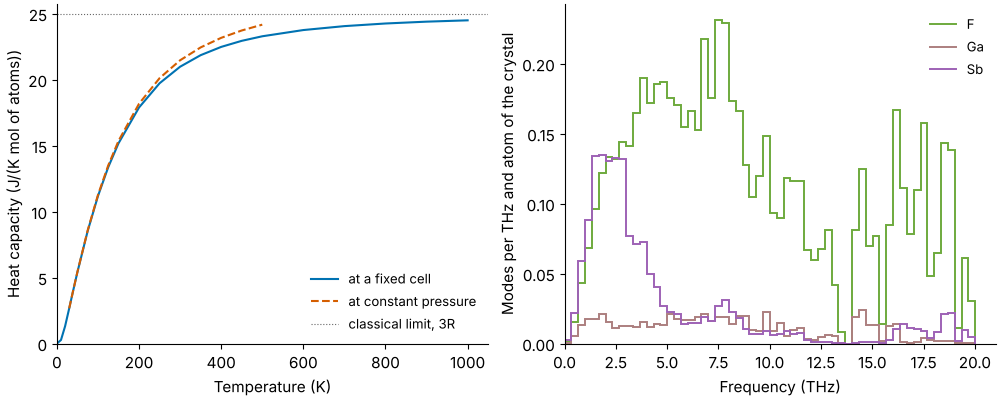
The lattice's heat capacity in S5 (left), and the density of the phonons from which it comes, divided among the elements by their shares of each mode's kinetic energy (right). The curve at constant pressure ends before the strain from warming passes 1.7% in the mean or 3% in one direction.

#### Stiffness

The cell was strained by ±0.6% in each of the six Voigt directions, with shears as engineering strains, and its atoms were relaxed each time. x, y and z are the Cartesian axes in which the conventional cell's unit vectors are a = (1.000, 0.000, 0.001), b = (−0.008, −1.000, −0.001), c = (−0.006, −0.129, −0.992). Stresses are in GPa, and positive in tension.

| Strain | xx | yy | zz | yz | xz | xy | Energy (meV/atom) | Largest shift (Å) |
| --- | --- | --- | --- | --- | --- | --- | --- | --- |
| +xx | 0.158 | 0.110 | 0.045 | −0.022 | 0.002 | −0.034 | 0.047 | 0.012 |
| −xx | −0.165 | −0.112 | −0.046 | 0.020 | 0.000 | 0.029 | 0.046 | 0.012 |
| +yy | 0.108 | 0.275 | 0.096 | −0.013 | 0.014 | −0.046 | 0.080 | 0.019 |
| −yy | −0.115 | −0.282 | −0.098 | 0.011 | −0.016 | 0.041 | 0.078 | 0.020 |
| +zz | 0.043 | 0.093 | 0.278 | −0.004 | 0.016 | −0.028 | 0.080 | 0.034 |
| −zz | −0.047 | −0.099 | −0.300 | 0.002 | −0.015 | 0.025 | 0.083 | 0.031 |
| +yz | −0.020 | −0.010 | −0.004 | 0.049 | −0.011 | −0.006 | 0.015 | 0.020 |
| −yz | 0.021 | 0.013 | 0.003 | −0.052 | 0.011 | 0.003 | 0.017 | 0.020 |
| +xz | 0.002 | 0.017 | 0.016 | −0.013 | 0.043 | −0.019 | 0.012 | 0.011 |
| −xz | 0.000 | −0.013 | −0.016 | 0.009 | −0.042 | 0.015 | 0.014 | 0.011 |
| +xy | −0.032 | −0.042 | −0.026 | −0.007 | −0.017 | 0.069 | 0.019 | 0.023 |
| −xy | 0.032 | 0.046 | 0.026 | 0.004 | 0.017 | −0.077 | 0.022 | 0.021 |

Each column of the stiffness is the difference between two such stresses over 0.012. So C₁₁ = (0.158 − (−0.165))/0.012 = 26.9 GPa. Making the matrix symmetric and giving it the relaxed structure's symmetry changes no entry by more than 0.1 GPa.

| C (GPa) | xx | yy | zz | yz | xz | xy |
| --- | --- | --- | --- | --- | --- | --- |
| xx | 26.9 | 18.5 | 7.6 | −3.4 | 0.2 | −5.3 |
| yy | 18.5 | 46.4 | 16.1 | −2.0 | 2.5 | −7.3 |
| zz | 7.6 | 16.1 | 48.2 | −0.5 | 2.6 | −4.4 |
| yz | −3.4 | −2.0 | −0.5 | 8.4 | −1.8 | −0.8 |
| xz | 0.2 | 2.5 | 2.6 | −1.8 | 7.1 | −2.8 |
| xy | −5.3 | −7.3 | −4.4 | −0.8 | −2.8 | 12.2 |

Its least eigenvalue is 4.1 GPa, so it resists every strain. Its inverse is the compliance S, and one over the sum of S's upper left nine entries is the static bulk modulus under even pressure, 17.1 GPa.

#### Grüneisen parameters

The force constants were calculated again in each of the twelve strained cells. A mode with eigenvector e and angular frequency ω then has γᵢ = −⟨e|∂D/∂εᵢ|e⟩/(2ω²) = −∂ln ω/∂εᵢ, where D is the dynamical matrix, and its volume parameter is the mean of γ along x, y and z. The optical modes at Γ are these. Modes within 0.005 THz share their mean. No separate long-range electric term is added to the phonons, so the splitting of longitudinal from transverse optical modes is missing at Γ and rough near it.

| Mode | THz | Mostly | γ xx | γ yy | γ zz | γ volume |
| --- | --- | --- | --- | --- | --- | --- |
| 4 | 0.83 | F 45% | −0.17 | 1.06 | 2.66 | 1.18 |
| 5 | 1.34 | Sb 54% | −0.28 | 0.57 | 1.51 | 0.60 |
| 6 | 1.45 | Sb 55% | 0.88 | 0.69 | 1.49 | 1.02 |
| 7 | 1.64 | F 61% | 0.07 | 0.01 | 1.17 | 0.42 |
| 8 | 1.70 | Sb 57% | −0.24 | −0.30 | 1.51 | 0.33 |
| 9 | 1.89 | F 64% | 2.28 | 0.36 | 0.60 | 1.08 |
| 10 | 2.01 | F 61% | 0.72 | 0.73 | 4.47 | 1.97 |
| 11 | 2.17 | Sb 49% | 1.44 | 0.89 | 1.35 | 1.23 |
| 12 | 2.25 | F 55% | 1.88 | 1.85 | 2.34 | 2.02 |
| 13 | 2.47 | F 59% | 2.71 | 1.75 | 1.89 | 2.12 |
| 14 | 2.58 | F 59% | 1.16 | 1.33 | 2.46 | 1.65 |
| 15 | 2.71 | F 55% | 1.11 | 2.25 | 0.97 | 1.44 |
| 16 | 2.80 | F 53% | 1.81 | 2.01 | 2.22 | 2.01 |
| 17 | 2.94 | Sb 54% | 1.07 | 1.45 | 0.74 | 1.09 |
| 18 | 3.14 | F 48% | 0.47 | 1.31 | 2.34 | 1.37 |
| 19 | 3.35 | F 57% | 0.80 | 1.66 | 1.62 | 1.36 |
| 20 | 3.47 | F 48% | 1.07 | 1.31 | 1.14 | 1.17 |
| 21 | 3.77 | F 55% | 0.26 | 0.76 | 1.91 | 0.98 |
| 22 | 3.93 | F 81% | 1.05 | 0.71 | 1.57 | 1.11 |
| 23 | 4.04 | F 65% | 0.43 | 1.26 | 0.65 | 0.78 |
| 24 | 4.15 | F 69% | 0.48 | 0.60 | 0.93 | 0.67 |
| 25 | 4.31 | F 68% | 0.89 | 0.72 | 0.19 | 0.60 |
| 26 | 4.48 | F 88% | 1.14 | 2.19 | −0.08 | 1.08 |
| 27 | 4.55 | F 71% | 0.76 | 1.08 | 0.83 | 0.89 |
| 28 | 4.71 | F 87% | 0.90 | 1.13 | 0.84 | 0.95 |
| 29 | 4.96 | F 78% | 1.27 | 1.70 | 1.40 | 1.46 |
| 30 | 5.06 | F 83% | 0.50 | 0.58 | 1.00 | 0.69 |
| 31 | 5.16 | F 65% | 0.64 | 0.94 | 0.80 | 0.80 |
| 32 | 5.32 | F 84% | 0.41 | 0.64 | 1.03 | 0.69 |
| 33 | 5.46 | F 80% | 0.69 | 0.66 | 1.07 | 0.81 |
| 34 | 5.64 | F 86% | 0.65 | 0.81 | 0.54 | 0.67 |
| 35 | 5.87 | F 75% | 0.75 | 0.75 | 0.68 | 0.73 |
| 36 | 6.00 | F 85% | 0.77 | 0.99 | 0.85 | 0.87 |
| 37 | 6.20 | F 88% | 0.40 | 0.84 | 1.08 | 0.77 |
| 38 | 6.36 | F 86% | 0.51 | 0.79 | 0.67 | 0.65 |
| 39 | 6.46 | F 72% | 0.49 | 0.50 | 1.10 | 0.70 |
| 40 | 6.68 | F 78% | 0.42 | 0.43 | 0.62 | 0.49 |
| 41 | 6.76 | F 84% | 0.91 | 0.93 | 0.63 | 0.82 |
| 42 | 6.84 | F 87% | 0.27 | 0.64 | 1.06 | 0.66 |
| 43 | 7.22 | F 80% | 0.24 | 0.34 | 0.70 | 0.43 |
| 44 | 7.38 | F 91% | 0.56 | 0.55 | 0.64 | 0.59 |
| 45 | 7.40 | F 83% | 0.50 | 0.58 | 0.44 | 0.50 |
| 46 | 7.60 | F 84% | 0.48 | 0.63 | 0.48 | 0.53 |
| 47 | 7.72 | F 83% | 0.35 | 0.32 | 0.42 | 0.36 |
| 48 | 7.75 | F 81% | 0.48 | 0.51 | 0.71 | 0.57 |
| 49 | 8.03 | F 88% | 0.58 | 0.84 | 0.42 | 0.62 |
| 50 | 8.11 | F 89% | 0.54 | 0.55 | 0.73 | 0.61 |
| 51 | 8.33 | F 67% | 0.25 | 0.41 | 0.27 | 0.31 |
| 52 | 8.49 | F 88% | 0.53 | 0.56 | 0.71 | 0.60 |
| 53 | 8.63 | F 75% | 0.39 | 0.31 | 0.75 | 0.48 |
| 54 | 8.97 | F 89% | 0.55 | 0.51 | 1.05 | 0.70 |
| 55 | 9.21 | F 89% | 0.51 | 0.52 | 0.85 | 0.63 |
| 56 | 9.35 | F 84% | 0.60 | 0.36 | 0.73 | 0.56 |
| 57 | 9.58 | F 93% | 0.15 | 0.45 | 0.81 | 0.47 |
| 58 | 9.91 | F 81% | 0.44 | 0.39 | 0.79 | 0.54 |
| 59 | 10.26 | F 81% | 0.28 | 0.53 | 1.40 | 0.74 |
| 60 | 10.57 | F 84% | 0.35 | 0.30 | 1.17 | 0.61 |
| 61 | 10.92 | F 86% | 0.55 | 0.93 | 0.69 | 0.73 |
| 62 | 11.31 | F 82% | 0.38 | 0.54 | 0.98 | 0.63 |
| 63 | 11.55 | F 91% | 0.28 | 0.40 | 1.06 | 0.58 |
| 64 | 11.67 | F 96% | 0.35 | 0.53 | 0.73 | 0.54 |
| 65 | 11.90 | F 93% | 0.33 | 0.67 | 0.62 | 0.54 |
| 66 | 12.60 | F 86% | 0.27 | 0.40 | 0.55 | 0.41 |
| 67 | 12.84 | F 98% | 0.45 | 0.53 | 0.39 | 0.45 |
| 68 | 14.02 | F 76% | 0.46 | 0.74 | 0.25 | 0.49 |
| 69 | 14.40 | F 84% | 0.20 | 0.38 | 1.02 | 0.54 |
| 70 | 14.85 | F 85% | 0.33 | 0.67 | 0.81 | 0.61 |
| 71 | 15.17 | F 82% | 0.23 | 0.34 | 0.22 | 0.26 |
| 72 | 15.75 | F 85% | 0.24 | 0.41 | 0.37 | 0.34 |
| 73 | 15.91 | F 89% | −0.07 | −0.97 | −0.18 | −0.41 |
| 74 | 16.05 | F 89% | −0.07 | −0.60 | 0.16 | −0.17 |
| 75 | 16.13 | F 89% | 0.12 | 0.00 | 0.04 | 0.05 |
| 76 | 17.06 | F 88% | −0.08 | −0.43 | 0.09 | −0.14 |
| 77 | 17.19 | F 88% | −0.06 | −0.49 | −0.12 | −0.22 |
| 78 | 17.31 | F 87% | −0.14 | −0.75 | −0.17 | −0.35 |
| 79 | 17.59 | F 95% | 0.10 | 0.12 | 0.33 | 0.18 |
| 80 | 17.88 | F 89% | 0.06 | −0.12 | 0.16 | 0.03 |
| 81 | 18.16 | F 87% | 0.07 | −0.14 | 0.26 | 0.06 |
| 82 | 18.48 | F 87% | −0.09 | −0.17 | −0.20 | −0.15 |
| 83 | 18.78 | F 87% | −0.08 | −0.10 | −0.09 | −0.09 |
| 84 | 19.64 | F 85% | −0.04 | −0.08 | −0.20 | −0.11 |

Over the whole mesh, with the branches numbered by frequency at each wave vector:

| Branch | Range (THz) | Mean γ | Its standard deviation | Heat capacity at 300 K (k) | Mostly |
| --- | --- | --- | --- | --- | --- |
| 1 | 0.38i to 1.14 | 1.81 | 2.08 | 0.971 | Sb 51% |
| 2 | 0.05 to 1.38 | 1.68 | 0.56 | 0.994 | Sb 53% |
| 3 | 0.34 to 1.57 | 1.90 | 0.80 | 0.997 | Sb 51% |
| 4 | 0.78 to 1.70 | 1.75 | 0.54 | 0.996 | Sb 53% |
| 5 | 1.06 to 1.81 | 1.59 | 0.50 | 0.995 | Sb 53% |
| 6 | 1.41 to 1.96 | 1.43 | 0.33 | 0.994 | Sb 53% |
| 7 | 1.53 to 2.04 | 1.38 | 0.40 | 0.993 | Sb 50% |
| 8 | 1.68 to 2.15 | 1.40 | 0.33 | 0.992 | Sb 48% |
| 9 | 1.80 to 2.21 | 1.35 | 0.25 | 0.991 | F 47% |
| 10 | 1.95 to 2.35 | 1.44 | 0.32 | 0.990 | F 49% |
| 11 | 2.06 to 2.52 | 1.28 | 0.25 | 0.989 | F 50% |
| 12 | 2.23 to 2.60 | 1.28 | 0.28 | 0.988 | Sb 48% |
| 13 | 2.41 to 2.78 | 1.28 | 0.27 | 0.986 | F 48% |
| 14 | 2.50 to 2.97 | 1.30 | 0.18 | 0.985 | Sb 49% |
| 15 | 2.66 to 3.01 | 1.35 | 0.18 | 0.983 | F 48% |
| 16 | 2.77 to 3.19 | 1.36 | 0.23 | 0.982 | F 56% |
| 17 | 2.89 to 3.35 | 1.42 | 0.23 | 0.980 | F 60% |
| 18 | 3.08 to 3.46 | 1.32 | 0.23 | 0.978 | F 64% |
| 19 | 3.23 to 3.53 | 1.20 | 0.18 | 0.976 | F 61% |
| 20 | 3.37 to 3.65 | 1.41 | 0.22 | 0.974 | F 68% |
| 21 | 3.56 to 3.78 | 1.23 | 0.22 | 0.972 | F 66% |
| 22 | 3.66 to 3.98 | 1.12 | 0.20 | 0.970 | F 65% |
| 23 | 3.73 to 4.13 | 1.07 | 0.19 | 0.968 | F 71% |
| 24 | 3.89 to 4.33 | 1.12 | 0.20 | 0.965 | F 74% |
| 25 | 4.05 to 4.47 | 1.08 | 0.19 | 0.963 | F 76% |
| 26 | 4.13 to 4.62 | 1.04 | 0.21 | 0.960 | F 76% |
| 27 | 4.33 to 4.73 | 0.92 | 0.14 | 0.957 | F 76% |
| 28 | 4.44 to 4.84 | 0.97 | 0.17 | 0.955 | F 79% |
| 29 | 4.66 to 5.01 | 0.88 | 0.18 | 0.952 | F 82% |
| 30 | 4.78 to 5.17 | 0.95 | 0.16 | 0.949 | F 85% |
| 31 | 5.01 to 5.31 | 0.73 | 0.12 | 0.945 | F 78% |
| 32 | 5.19 to 5.48 | 0.70 | 0.12 | 0.942 | F 78% |
| 33 | 5.31 to 5.71 | 0.67 | 0.11 | 0.939 | F 81% |
| 34 | 5.51 to 5.83 | 0.73 | 0.10 | 0.934 | F 86% |
| 35 | 5.65 to 5.99 | 0.72 | 0.09 | 0.930 | F 83% |
| 36 | 5.88 to 6.15 | 0.76 | 0.09 | 0.926 | F 83% |
| 37 | 6.08 to 6.31 | 0.78 | 0.10 | 0.922 | F 84% |
| 38 | 6.25 to 6.54 | 0.69 | 0.10 | 0.917 | F 84% |
| 39 | 6.42 to 6.73 | 0.64 | 0.09 | 0.912 | F 81% |
| 40 | 6.63 to 6.91 | 0.66 | 0.10 | 0.908 | F 83% |
| 41 | 6.75 to 6.98 | 0.64 | 0.07 | 0.904 | F 87% |
| 42 | 6.89 to 7.16 | 0.67 | 0.10 | 0.901 | F 85% |
| 43 | 7.03 to 7.37 | 0.57 | 0.07 | 0.896 | F 84% |
| 44 | 7.22 to 7.49 | 0.56 | 0.08 | 0.892 | F 85% |
| 45 | 7.40 to 7.63 | 0.50 | 0.07 | 0.888 | F 83% |
| 46 | 7.50 to 7.74 | 0.47 | 0.08 | 0.885 | F 82% |
| 47 | 7.66 to 7.87 | 0.48 | 0.08 | 0.881 | F 83% |
| 48 | 7.71 to 7.99 | 0.50 | 0.08 | 0.878 | F 83% |
| 49 | 7.86 to 8.20 | 0.49 | 0.08 | 0.874 | F 80% |
| 50 | 8.02 to 8.37 | 0.49 | 0.06 | 0.869 | F 82% |
| 51 | 8.16 to 8.49 | 0.48 | 0.07 | 0.864 | F 81% |
| 52 | 8.39 to 8.75 | 0.54 | 0.07 | 0.859 | F 84% |
| 53 | 8.54 to 8.97 | 0.52 | 0.09 | 0.852 | F 79% |
| 54 | 8.85 to 9.18 | 0.64 | 0.05 | 0.845 | F 81% |
| 55 | 9.14 to 9.43 | 0.50 | 0.06 | 0.835 | F 88% |
| 56 | 9.31 to 9.63 | 0.47 | 0.06 | 0.829 | F 88% |
| 57 | 9.58 to 9.87 | 0.56 | 0.07 | 0.820 | F 85% |
| 58 | 9.75 to 10.19 | 0.57 | 0.07 | 0.814 | F 81% |
| 59 | 10.17 to 10.42 | 0.70 | 0.08 | 0.802 | F 87% |
| 60 | 10.31 to 10.72 | 0.62 | 0.12 | 0.794 | F 80% |
| 61 | 10.68 to 11.09 | 0.69 | 0.08 | 0.783 | F 89% |
| 62 | 10.89 to 11.37 | 0.63 | 0.07 | 0.774 | F 89% |
| 63 | 11.14 to 11.74 | 0.56 | 0.05 | 0.764 | F 86% |
| 64 | 11.45 to 11.97 | 0.54 | 0.06 | 0.755 | F 87% |
| 65 | 11.76 to 12.60 | 0.49 | 0.10 | 0.739 | F 93% |
| 66 | 12.29 to 13.05 | 0.47 | 0.08 | 0.718 | F 92% |
| 67 | 12.71 to 13.56 | 0.37 | 0.06 | 0.704 | F 89% |
| 68 | 14.02 to 14.49 | 0.51 | 0.08 | 0.660 | F 81% |
| 69 | 14.23 to 14.64 | 0.55 | 0.08 | 0.652 | F 83% |
| 70 | 14.57 to 14.94 | 0.41 | 0.06 | 0.642 | F 83% |
| 71 | 14.94 to 15.61 | 0.51 | 0.09 | 0.627 | F 85% |
| 72 | 15.55 to 15.97 | 0.21 | 0.06 | 0.602 | F 85% |
| 73 | 15.97 to 16.12 | 0.06 | 0.14 | 0.592 | F 87% |
| 74 | 16.07 to 16.56 | −0.31 | 0.13 | 0.585 | F 88% |
| 75 | 16.15 to 17.14 | −0.26 | 0.10 | 0.575 | F 88% |
| 76 | 16.50 to 17.26 | −0.28 | 0.07 | 0.563 | F 88% |
| 77 | 16.68 to 17.48 | −0.15 | 0.09 | 0.552 | F 88% |
| 78 | 17.26 to 17.62 | 0.15 | 0.10 | 0.544 | F 95% |
| 79 | 17.37 to 17.99 | 0.16 | 0.09 | 0.536 | F 92% |
| 80 | 17.85 to 18.52 | −0.11 | 0.09 | 0.514 | F 87% |
| 81 | 18.16 to 18.62 | −0.11 | 0.06 | 0.507 | F 87% |
| 82 | 18.41 to 18.97 | −0.07 | 0.02 | 0.496 | F 86% |
| 83 | 18.61 to 19.33 | −0.06 | 0.03 | 0.491 | F 85% |
| 84 | 19.55 to 20.02 | −0.09 | 0.01 | 0.465 | F 85% |

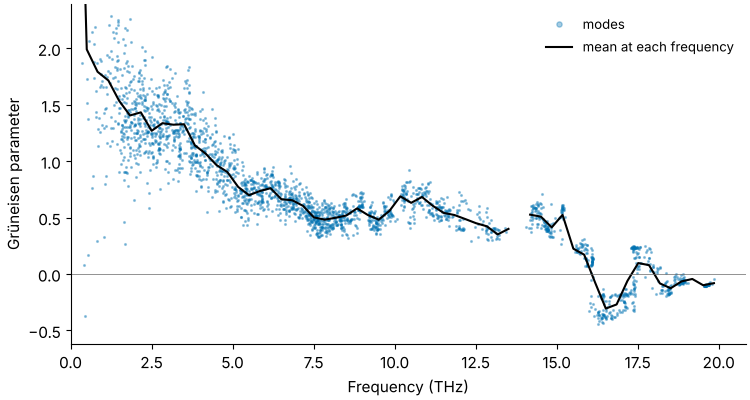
The volume Grüneisen parameters of 2,500 modes of S5 picked at random from the mesh, of which 14 lie outside the plot. A positive one softens as the crystal swells. Modes with a negative one hold 6.7% of the heat capacity at 300 K.

#### Expansion to first order

Warming at a fixed cell builds up a thermal pressure, positive in compression, whose slope with temperature is Σ c·γᵢ/V over the modes, where c is a mode's heat capacity. Letting the cell yield turns that into α = S·Σ c·γ/V. At 300 K, Cv = 2.5229 k per atom and V = 15.033 Å³ per atom, so Cv/V = 2.3172 MPa/K.

| Direction | γ, weighted by heat capacity | Thermal pressure's slope (MPa/K) | α (10⁻⁶/K) |
| --- | --- | --- | --- |
| xx | 0.718 | 1.663 | 48.47 |
| yy | 0.859 | 1.990 | 18.36 |
| zz | 0.895 | 2.075 | 32.90 |
| yz | −0.053 | −0.124 | 13.90 |
| xz | −0.006 | −0.014 | −4.54 |
| xy | −0.049 | −0.114 | 34.57 |

The first three add up to a volume coefficient of 99.7×10⁻⁶/K, and the shears are engineering strains. The tensor's principal values are 8.3, 35.0, 56.4×10⁻⁶/K. Zero-point motion alone swells the static cell by 1.13% in volume. The heat capacity at constant pressure adds T·V·α·C·α, which is 0.0587 k per atom at 300 K.

| T (K) | γ = αBV/Cv | α along a (10⁻⁶/K) | along b | along c | α volume | Volume over the static one (%) | Cp (J/(K mol of atoms)) |
| --- | --- | --- | --- | --- | --- | --- | --- |
| 30 | 1.542 | 15.66 | 4.72 | 8.05 | 26.65 | 1.164 | 2.672 |
| 40 | 1.404 | 20.98 | 7.05 | 10.90 | 36.91 | 1.196 | 4.068 |
| 50 | 1.302 | 25.29 | 9.07 | 13.43 | 45.65 | 1.237 | 5.433 |
| 75 | 1.125 | 32.88 | 12.82 | 18.69 | 62.16 | 1.373 | 8.579 |
| 100 | 1.014 | 37.68 | 15.16 | 22.75 | 73.36 | 1.544 | 11.261 |
| 125 | 0.938 | 40.88 | 16.59 | 25.85 | 81.14 | 1.737 | 13.498 |
| 150 | 0.882 | 43.10 | 17.46 | 28.19 | 86.64 | 1.948 | 15.356 |
| 200 | 0.808 | 45.89 | 18.28 | 31.35 | 93.53 | 2.400 | 18.172 |
| 250 | 0.763 | 47.49 | 18.57 | 33.24 | 97.40 | 2.878 | 20.110 |
| 300 | 0.734 | 48.48 | 18.67 | 34.43 | 99.73 | 3.371 | 21.465 |
| 350 | 0.716 | 49.14 | 18.69 | 35.22 | 101.24 | 3.874 | 22.440 |
| 400 | 0.703 | 49.59 | 18.68 | 35.77 | 102.26 | 4.383 | 23.165 |
| 450 | 0.693 | 49.91 | 18.67 | 36.16 | 102.98 | 4.896 | 23.722 |
| 500 | 0.687 | 50.15 | 18.65 | 36.45 | 103.50 | 5.412 | 24.164 |

Under 30 K the mesh is too coarse for the few modes that count. By 600 K the strain from warming has passed 1.7% in the mean or 3% in one direction, and a theory of first order gives no value.

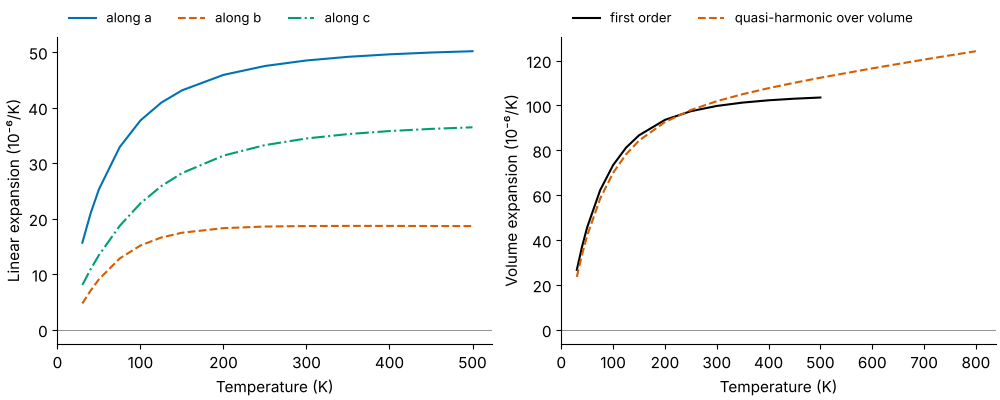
The coefficients of thermal expansion of S5, along the conventional cell's axes to first order (left) and of its volume (right). The first-order curves end before the strain from warming passes 1.7% in the mean or 3% in one direction. The quasi-harmonic curve ends where its least free energy leaves the volumes in the fit, or at 1,000 K.

#### The quasi-harmonic approximation over volume

At each of these volumes the cell's shape and the atoms were relaxed in the static potential, and the phonons were calculated again. Energies are in meV per atom, the static one being measured from the static minimum.

| Change (%) | Volume (Å³/atom) | Static energy | Static pressure (GPa) | Lowest mode (THz) | Mean (THz) | Phonons' free energy at 0 K | 300 K | 600 K | 900 K | In the fit |
| --- | --- | --- | --- | --- | --- | --- | --- | --- | --- | --- |
| −3.5 | 14.506 | 1.08 | 0.687 | 0.40i | 8.261 | 51.25 | 9.78 | −99.23 | −246.42 | yes |
| −2.0 | 14.732 | 0.34 | 0.371 | 0.38i | 8.216 | 50.97 | 8.99 | −100.75 | −248.67 | yes |
| −1.0 | 14.882 | 0.08 | 0.179 | 0.38i | 8.187 | 50.79 | 8.49 | −101.70 | −250.09 | yes |
| 0.0 | 15.033 | 0.00 | 0.000 | 0.38i | 8.158 | 50.61 | 7.96 | −102.70 | −251.57 | yes |
| 1.0 | 15.183 | 0.08 | −0.164 | 0.38i | 8.129 | 50.43 | 7.44 | −103.70 | −253.04 | yes |
| 2.0 | 15.333 | 0.30 | −0.316 | 0.38i | 8.101 | 50.26 | 6.97 | −104.59 | −254.36 | yes |
| 3.5 | 15.559 | 0.90 | −0.527 | 0.38i | 8.061 | 50.01 | 6.23 | −106.01 | −256.49 | yes |
| 5.0 | 15.784 | 1.78 | −0.718 | 0.36i | 8.022 | 49.77 | 5.55 | −107.31 | −258.41 | yes |
| 7.0 | 16.085 | 3.34 | −0.944 | 0.38i | 7.971 | 49.45 | 4.63 | −109.06 | −261.00 | yes |
| 9.5 | 16.461 | 5.84 | −1.174 | 0.38i | 7.910 | 49.07 | 3.48 | −111.25 | −264.26 | yes |

Modes that are imaginary or under 0.1 THz are left out of the sums, and take their entropy with them. So the fit uses the longest run of volumes round the static one in which a real lowest mode keeps a third of its frequency, the share that is left out changes by under 0.05%, the cell relaxed, and the results lie on smooth curves.

The static energy is fitted by a third-order Birch–Murnaghan curve, which gives the calculated pressures within 0.01 GPa, and the phonons' free energy by a parabola, which misses it at 300 K by at most 0.023 meV per atom. Their sum F is least at the equilibrium volume. There B = V·∂²F/∂V², α = (∂s/∂V)/B with s the entropy, and Cp = Cv + T·V·B·α².

| T (K) | Volume (Å³/atom) | B (GPa) | α volume (10⁻⁶/K) | The same to first order | Cp (J/(K mol of atoms)) |
| --- | --- | --- | --- | --- | --- |
| 0 | 15.2040 | 16.3 | 0.0 | 0.0 | 0.000 |
| 50 | 15.2182 | 16.2 | 42.0 | 45.6 | 5.502 |
| 75 | 15.2372 | 16.1 | 58.4 | 62.2 | 8.651 |
| 100 | 15.2617 | 16.0 | 69.9 | 73.4 | 11.330 |
| 125 | 15.2900 | 15.9 | 78.2 | 81.1 | 13.559 |
| 150 | 15.3213 | 15.7 | 84.3 | 86.6 | 15.407 |
| 200 | 15.3897 | 15.4 | 92.6 | 93.5 | 18.202 |
| 250 | 15.4630 | 15.1 | 97.9 | 97.4 | 20.121 |
| 300 | 15.5406 | 14.8 | 101.9 | 99.7 | 21.460 |
| 350 | 15.6213 | 14.4 | 105.0 | 101.2 | 22.422 |
| 400 | 15.7043 | 14.1 | 107.7 | 102.3 | 23.138 |
| 450 | 15.7903 | 13.8 | 110.1 | 103.0 | 23.689 |
| 500 | 15.8782 | 13.4 | 112.3 | 103.5 | 24.127 |
| 600 | 16.0610 | 12.8 | 116.5 | none | 24.790 |
| 700 | 16.2525 | 12.2 | 120.4 | none | 25.286 |
| 800 | 16.4523 | 11.6 | 124.1 | none | 25.688 |

By 900 K the least free energy has left the volumes in the fit, and no value is given.

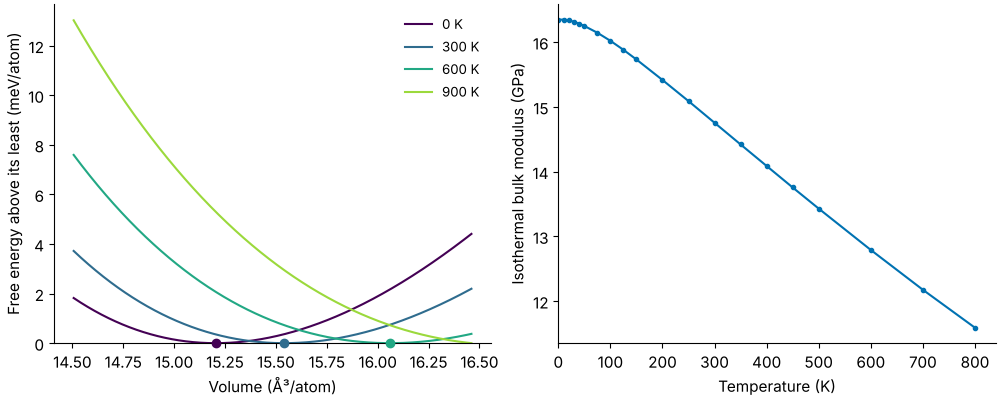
The fitted quasi-harmonic free energy of S5 against volume, each curve measured from its own lowest value, with a dot on each minimum that lies inside the range (left). The bulk modulus is the curvature at the minimum (right).

#### Error bars

The first-order calculation was repeated with a supercell of 1120 atoms, a mesh of 10×6×4 and strains of ±1.0%. Its lowest mode is 0.10i THz. At 300 K the two runs give the following.

| Run | α along a (10⁻⁶/K) | along b | along c | α volume | γ = αBV/Cv | Static B (GPa) | Cp (J/(K mol of atoms)) | Entropy (J/(K mol of atoms)) |
| --- | --- | --- | --- | --- | --- | --- | --- | --- |
| Main | 48.48 | 18.67 | 34.43 | 99.73 | 0.73 | 17.06 | 21.47 | 27.02 |
| Repeated | 45.39 | 19.20 | 33.89 | 97.36 | 0.72 | 17.09 | 21.45 | 27.03 |

The fit over volume was repeated without an outer volume.

| Fit | B (GPa) | α volume (10⁻⁶/K) |
| --- | --- | --- |
| All volumes | 14.75 | 101.85 |
| Without the smallest | 14.72 | 102.03 |
| Without the largest | 14.93 | 99.86 |

The potential was tested against r²SCAN+rVV10 in a cell of 28 atoms of S5, at rest and with every atom moved at random by about 0.06 Å along each axis, one way and then the opposite way. The part of the forces that changes sign is harmonic, and the part that keeps its sign is anharmonic.

| Part | DFT's rms force (eV/Å) | The potential's over DFT's, by least squares | Rms miss |
| --- | --- | --- | --- |
| Harmonic | 1.3228 | 0.97 | 5% |
| Anharmonic | 0.5018 | 0.98 | 3% |

Scaling each set of constants to match DFT gives a further row. The expansion goes as the cubic constants over the square of the harmonic ones, γ as their plain ratio, B as the harmonic ones, and the entropy as −1.5R times their logarithm.

| Value | Source | Arithmetic | Change |
| --- | --- | --- | --- |
| Volume expansion, first order (10⁻⁶/K) | supercell, mesh and strain | 97.36 − 99.73 | −2.37 |
| Volume expansion, first order (10⁻⁶/K) | the two theories | 101.85 − 99.73 | 2.12 |
| Volume expansion, first order (10⁻⁶/K) | the potential against DFT | 99.73 × (0.97²/0.98 − 1) | −3.98 |
| Volume expansion, quasi-harmonic over volume (10⁻⁶/K) | the two theories | 99.73 − 101.85 | −2.12 |
| Volume expansion, quasi-harmonic over volume (10⁻⁶/K) | the fit's range | 99.86 − 101.85 | −1.99 |
| Volume expansion, quasi-harmonic over volume (10⁻⁶/K) | the potential against DFT | 101.85 × (0.97²/0.98 − 1) | −4.06 |
| Grüneisen parameter, αBV/Cv | supercell, mesh and strain | 0.72 − 0.73 | −0.01 |
| Grüneisen parameter, αBV/Cv | the two theories | 2.12 × 0.0074, which is BV/Cv in 10⁶ K | 0.02 |
| Grüneisen parameter, αBV/Cv | the potential against DFT | 0.73 × (0.97/0.98 − 1) | −0.01 |
| Cp (J/(K mol of atoms)) | supercell, mesh and strain | 21.45 − 21.47 | −0.02 |
| Cp (J/(K mol of atoms)) | the expansion's bar | 2 × 5.09/99.73 × 0.49, which is Cp − Cv | 0.05 |
| Vibrational entropy (J/(K mol of atoms)) | supercell, mesh and strain | 27.03 − 27.02 | 0.01 |
| Vibrational entropy (J/(K mol of atoms)) | the potential against DFT | 1.5R × ln 0.97 | −0.38 |
| Static bulk modulus (GPa) | supercell, mesh and strain | 17.09 − 17.06 | 0.03 |
| Static bulk modulus (GPa) | the potential against DFT | 17.06 × (1/0.97 − 1) | 0.53 |
| Bulk modulus, quasi-harmonic over volume (GPa) | the fit's range | 14.93 − 14.75 | 0.18 |
| Bulk modulus, quasi-harmonic over volume (GPa) | the potential against DFT | 14.75 × (1/0.97 − 1) | 0.46 |

A value's bar is the root of the sum of the squares of its changes, and at least one in the last place that is printed.

### The polymorph's values

| At 300 K | Value | Error bar | The bar covers |
| --- | --- | --- | --- |
| Volume expansion, first order (10⁻⁶/K) | 99.7 | ±5.1 | supercell, mesh and strain; the two theories; the potential against DFT |
| Volume expansion, quasi-harmonic over volume (10⁻⁶/K) | 101.9 | ±5.0 | the two theories; the fit's range; the potential against DFT |
| Grüneisen parameter, αBV/Cv | 0.73 | ±0.02 | supercell, mesh and strain; the two theories; the potential against DFT |
| Cp (J/(K mol of atoms)) | 21.47 | ±0.05 | supercell, mesh and strain; the expansion's bar |
| Vibrational entropy (J/(K mol of atoms)) | 27.02 | ±0.38 | supercell, mesh and strain; the potential against DFT |
| Static bulk modulus (GPa) | 17.1 | ±0.5 | supercell, mesh and strain; the potential against DFT |
| Bulk modulus, quasi-harmonic over volume (GPa) | 14.8 | ±0.5 | the fit's range; the potential against DFT |
| Cp (J/(g K)) | 0.524 | ±0.001 | supercell, mesh and strain; the expansion's bar |
| Debye temperature of the hot limit, from the mean square frequency (K) | 603 | not calculated | nothing |

The linear expansion of S5 at 300 K, to first order and in 10⁻⁶/K, is:

| Run | Along a | Along b | Along c | Least principal value | Middle | Greatest |
| --- | --- | --- | --- | --- | --- | --- |
| Main | 48.5 | 18.7 | 34.4 | 8.3 | 35.0 | 56.4 |
| Repeated with other settings | 45.4 | 19.2 | 33.9 | 10.1 | 34.2 | 53.1 |

As a test, six supercells were drawn from the harmonic phonons' own distribution of displacements, with zero-point motion. This is the rms force that the harmonic constants miss in them, as a share of the whole, at the first of 100, 300 and 600 K where it passes 40%. The test's supercell is smaller than the phonons', and has harmonic constants of its own. A large share need not shift an element's mean frequency much.

| T (K) | All atoms of S5 | F | Ga | Sb |
| --- | --- | --- | --- | --- |
| 600 | 43% | 43% | 38% | 45% |

No bar covers anharmonicity beyond the quasi-harmonic level or the functional's error. The test against DFT enters only as overall ratios of the forces in a fixed cell, and strains nothing, so the potential's error can be far over these bars, most of all in the bulk modulus. With the force constants interpolated between the supercell's own wave vectors, S5 has imaginary modes down to 0.47i THz, which are left out of any sum that meets them. At q = (0, −1/6, 0) in the conventional cell's reciprocal axes, interpolation gives 0.47i THz, and a supercell that holds that wave vector gives 0.30 THz. So that mode is an artefact of the interpolation. False softness tends to overstate the atoms' thermal motion, and makes other values that hang on the lowest modes less sure. In S5 43% of the rms force at 600 K isn't harmonic, so its values at that temperature and above are rough. No separate long-range electric term is added to the phonons, so the splitting of longitudinal from transverse optical modes is missing at Γ and rough near it. Values above room temperature assume that the phase survives.

## Thermal conductivity of the lattice of polymorph S5

The phonons here are calculated in the learned interatomic potential that was used for the structure search.

Phonons carry heat in two ways. Each mode travels as a particle until it is scattered, which gives κ = Σ c·v·v·τ/V from its heat capacity c, group velocity v and lifetime τ. Where branches lie closer together than their widths, heat also passes between them like a wave. That second part, the coherence, comes from the terms of the Green–Kubo formula that join two different branches at one wave vector, each weighted by a Lorentzian of their difference in frequency with the sum of their widths. It is negligible in simple crystals, but its share grows with temperature, and it can dominate in large or soft cells. Both need the modes' widths, and so the cubic part of the energy.

### Polymorph S5

The structure (28 atoms in the primitive cell) is at rest in the potential, and its harmonic constants come from a supercell of 2548 atoms.

#### How anharmonic it is

Six supercells were drawn at each temperature from the harmonic phonons' own distribution of displacements, with zero-point motion and without modes under 0.3 THz. The measure is the rms of the force that the harmonic constants miss, over the rms of the whole force. The test's supercell is smaller than the phonons', and has harmonic constants of its own. Perturbation theory is taken here to be rough where that passes 0.4.

| T (K) | All atoms | F | Ga | Sb |
| --- | --- | --- | --- | --- |
| 100 | 0.214 | 0.207 | 0.249 | 0.209 |
| 300 | 0.311 | 0.305 | 0.294 | 0.327 |
| 600 | 0.428 | 0.427 | 0.381 | 0.447 |

#### Third-order force constants

Each atom of the primitive cell was moved by ±0.03 Å along each axis, together with each atom within 5.41 Å of it, in a supercell of 112 atoms. That took 46,656 supercells. From the force F on a third atom, Φ = −[F(+,+) − F(+,−) − F(−,+) + F(−,−)]/(4h²), where h is the step. The constants were kept for the 31,594 ordered sets of three atoms, the first in the primitive cell, that all lie within that range of one another. They should not depend on the order of the three, and averaging over the orders changed them by 0.64%. They should also sum to zero over any one atom, since moving the whole crystal costs nothing. The cut-off breaks that rule slightly, and restoring it changed them by 0.95%.

#### Widths

A mode decays into two others, or merges with one, at a rate given by the golden rule, and its width is that rate over 2π. The sum runs over a mesh of 216 wave vectors, of which 110 are distinct, with tetrahedra for the conservation of energy. Natural isotopes add a width that doesn't depend on temperature. Widths here are full widths in THz, and a lifetime is τ = 1/(2π × width). These are the optical modes at Γ. The rule fails for a mode that is wider than its frequency, and overstates the isotopes' width in a flat branch. No separate long-range electric term is added to the phonons, so the splitting of longitudinal from transverse optical modes is missing at Γ and rough near it.

| Mode | THz | Width at 100 K | 300 K | 600 K | From isotopes | Lifetime at 300 K (ps) |
| --- | --- | --- | --- | --- | --- | --- |
| 4 | 0.83 | 0.0143 | 0.0496 | 0.1012 | 0.0000 | 3.21 |
| 5 | 1.34 | 0.0179 | 0.0636 | 0.1304 | 0.0000 | 2.50 |
| 6 | 1.45 | 0.0217 | 0.0776 | 0.1591 | 0.0000 | 2.05 |
| 7 | 1.64 | 0.0245 | 0.0911 | 0.1877 | 0.0000 | 1.75 |
| 8 | 1.70 | 0.0253 | 0.0936 | 0.1930 | 0.0001 | 1.70 |
| 9 | 1.89 | 0.0337 | 0.1161 | 0.2367 | 0.0000 | 1.37 |
| 10 | 2.01 | 0.0410 | 0.1429 | 0.2917 | 0.0001 | 1.11 |
| 11 | 2.17 | 0.0374 | 0.1357 | 0.2788 | 0.0001 | 1.17 |
| 12 | 2.25 | 0.0526 | 0.1779 | 0.3617 | 0.0000 | 0.894 |
| 13 | 2.47 | 0.0510 | 0.1735 | 0.3531 | 0.0001 | 0.917 |
| 14 | 2.58 | 0.0460 | 0.1680 | 0.3452 | 0.0001 | 0.947 |
| 15 | 2.71 | 0.0442 | 0.1576 | 0.3230 | 0.0001 | 1.01 |
| 16 | 2.80 | 0.0582 | 0.1937 | 0.3934 | 0.0001 | 0.821 |
| 17 | 2.94 | 0.0460 | 0.1550 | 0.3157 | 0.0002 | 1.03 |
| 18 | 3.14 | 0.0506 | 0.1705 | 0.3471 | 0.0001 | 0.933 |
| 19 | 3.35 | 0.0565 | 0.1944 | 0.3978 | 0.0002 | 0.818 |
| 20 | 3.47 | 0.0667 | 0.2328 | 0.4770 | 0.0002 | 0.683 |
| 21 | 3.77 | 0.0603 | 0.2142 | 0.4397 | 0.0003 | 0.742 |
| 22 | 3.93 | 0.0756 | 0.2533 | 0.5158 | 0.0000 | 0.628 |
| 23 | 4.04 | 0.0791 | 0.2749 | 0.5645 | 0.0001 | 0.579 |
| 24 | 4.15 | 0.0572 | 0.2106 | 0.4348 | 0.0001 | 0.756 |
| 25 | 4.31 | 0.0625 | 0.2282 | 0.4730 | 0.0001 | 0.697 |
| 26 | 4.48 | 0.0947 | 0.3079 | 0.6253 | 0.0000 | 0.517 |
| 27 | 4.55 | 0.0602 | 0.2126 | 0.4394 | 0.0001 | 0.748 |
| 28 | 4.71 | 0.0790 | 0.2707 | 0.5555 | 0.0000 | 0.588 |
| 29 | 4.96 | 0.0882 | 0.2900 | 0.5926 | 0.0000 | 0.549 |
| 30 | 5.06 | 0.0773 | 0.2789 | 0.5751 | 0.0000 | 0.571 |
| 31 | 5.16 | 0.0860 | 0.3105 | 0.6423 | 0.0003 | 0.512 |
| 32 | 5.32 | 0.0911 | 0.3125 | 0.6414 | 0.0002 | 0.509 |
| 33 | 5.46 | 0.0865 | 0.2974 | 0.6114 | 0.0003 | 0.535 |
| 34 | 5.64 | 0.0854 | 0.2995 | 0.6184 | 0.0001 | 0.531 |
| 35 | 5.87 | 0.0848 | 0.3190 | 0.6687 | 0.0002 | 0.499 |
| 36 | 6.00 | 0.1023 | 0.3487 | 0.7150 | 0.0001 | 0.456 |
| 37 | 6.20 | 0.0983 | 0.3269 | 0.6682 | 0.0002 | 0.487 |
| 38 | 6.36 | 0.1260 | 0.4150 | 0.8487 | 0.0001 | 0.383 |
| 39 | 6.46 | 0.1210 | 0.4197 | 0.8633 | 0.0001 | 0.379 |
| 40 | 6.68 | 0.1005 | 0.3467 | 0.7146 | 0.0000 | 0.459 |
| 41 | 6.76 | 0.0899 | 0.2957 | 0.6045 | 0.0002 | 0.538 |
| 42 | 6.84 | 0.0801 | 0.2641 | 0.5412 | 0.0001 | 0.602 |
| 43 | 7.22 | 0.0894 | 0.3051 | 0.6285 | 0.0002 | 0.521 |
| 44 | 7.38 | 0.0921 | 0.2877 | 0.5845 | 0.0001 | 0.553 |
| 45 | 7.40 | 0.0895 | 0.2907 | 0.5957 | 0.0001 | 0.547 |
| 46 | 7.60 | 0.1631 | 0.4726 | 0.9499 | 0.0002 | 0.337 |
| 47 | 7.72 | 0.0920 | 0.2737 | 0.5522 | 0.0002 | 0.581 |
| 48 | 7.75 | 0.1173 | 0.3439 | 0.6932 | 0.0004 | 0.462 |
| 49 | 8.03 | 0.1189 | 0.3252 | 0.6486 | 0.0002 | 0.489 |
| 50 | 8.11 | 0.0856 | 0.2691 | 0.5488 | 0.0001 | 0.591 |
| 51 | 8.33 | 0.1015 | 0.3197 | 0.6528 | 0.0006 | 0.497 |
| 52 | 8.49 | 0.1164 | 0.3580 | 0.7281 | 0.0001 | 0.444 |
| 53 | 8.63 | 0.1236 | 0.3606 | 0.7285 | 0.0001 | 0.441 |
| 54 | 8.97 | 0.1821 | 0.5158 | 1.0357 | 0.0015 | 0.308 |
| 55 | 9.21 | 0.1661 | 0.4631 | 0.9288 | 0.0002 | 0.344 |
| 56 | 9.35 | 0.1496 | 0.4371 | 0.8837 | 0.0001 | 0.364 |
| 57 | 9.58 | 0.1698 | 0.4572 | 0.9110 | 0.0000 | 0.348 |
| 58 | 9.91 | 0.2037 | 0.5548 | 1.1076 | 0.0013 | 0.286 |
| 59 | 10.26 | 0.2137 | 0.5748 | 1.1456 | 0.0016 | 0.276 |
| 60 | 10.57 | 0.2551 | 0.6471 | 1.2770 | 0.0007 | 0.246 |
| 61 | 10.92 | 0.2302 | 0.6112 | 1.2183 | 0.0002 | 0.260 |
| 62 | 11.31 | 0.2727 | 0.7177 | 1.4271 | 0.0005 | 0.222 |
| 63 | 11.55 | 0.2033 | 0.5471 | 1.0924 | 0.0005 | 0.291 |
| 64 | 11.67 | 0.2257 | 0.5764 | 1.1421 | 0.0001 | 0.276 |
| 65 | 11.90 | 0.2477 | 0.6272 | 1.2400 | 0.0000 | 0.254 |
| 66 | 12.60 | 0.2170 | 0.5597 | 1.1129 | 0.0008 | 0.284 |
| 67 | 12.84 | 0.3379 | 0.8275 | 1.6259 | 0.0000 | 0.192 |
| 68 | 14.02 | 0.2457 | 0.5701 | 1.1088 | 0.0000 | 0.279 |
| 69 | 14.40 | 0.2866 | 0.6178 | 1.1847 | 0.0013 | 0.257 |
| 70 | 14.85 | 0.2897 | 0.6131 | 1.1723 | 0.0010 | 0.259 |
| 71 | 15.17 | 0.3038 | 0.6231 | 1.1820 | 0.0015 | 0.255 |
| 72 | 15.75 | 0.2661 | 0.5483 | 1.0413 | 0.0005 | 0.290 |
| 73 | 15.91 | 0.0650 | 0.2016 | 0.4105 | 0.0000 | 0.789 |
| 74 | 16.05 | 0.0828 | 0.2118 | 0.4187 | 0.0002 | 0.751 |
| 75 | 16.13 | 0.1689 | 0.3457 | 0.6540 | 0.0003 | 0.460 |
| 76 | 17.06 | 0.1139 | 0.2405 | 0.4579 | 0.0002 | 0.661 |
| 77 | 17.19 | 0.1055 | 0.2519 | 0.4898 | 0.0001 | 0.632 |
| 78 | 17.31 | 0.0705 | 0.1647 | 0.3188 | 0.0001 | 0.966 |
| 79 | 17.59 | 0.2906 | 0.5330 | 0.9830 | 0.0000 | 0.299 |
| 80 | 17.88 | 0.2539 | 0.4750 | 0.8793 | 0.0002 | 0.335 |
| 81 | 18.16 | 0.1748 | 0.3369 | 0.6269 | 0.0001 | 0.472 |
| 82 | 18.48 | 0.0920 | 0.1866 | 0.3499 | 0.0010 | 0.848 |
| 83 | 18.78 | 0.1065 | 0.2078 | 0.3865 | 0.0007 | 0.764 |
| 84 | 19.64 | 0.0917 | 0.1617 | 0.2942 | 0.0027 | 0.968 |

Over the whole mesh at 300 K, with the branches numbered by frequency and the means weighted by heat capacity:

| Branch | Mean THz | Heat capacity (kJ/(m³ K)) | Mean speed (km/s) | Mean width (THz) | Particle conductivity (mW/(m K)) |
| --- | --- | --- | --- | --- | --- |
| 1 | 0.79 | 32.0 | 1.330 | 0.0512 | 116.4 |
| 2 | 0.97 | 32.6 | 1.286 | 0.0544 | 133.1 |
| 3 | 1.18 | 32.5 | 1.090 | 0.0650 | 66.4 |
| 4 | 1.35 | 32.7 | 0.893 | 0.0727 | 27.0 |
| 5 | 1.53 | 32.6 | 0.771 | 0.0840 | 20.2 |
| 6 | 1.69 | 32.6 | 0.664 | 0.0935 | 10.9 |
| 7 | 1.80 | 32.6 | 0.639 | 0.1015 | 9.4 |
| 8 | 1.93 | 32.5 | 0.603 | 0.1148 | 6.6 |
| 9 | 2.04 | 32.5 | 0.528 | 0.1232 | 4.8 |
| 10 | 2.17 | 32.5 | 0.548 | 0.1302 | 5.1 |
| 11 | 2.31 | 32.4 | 0.541 | 0.1355 | 4.5 |
| 12 | 2.42 | 32.4 | 0.393 | 0.1437 | 2.3 |
| 13 | 2.57 | 32.3 | 0.491 | 0.1457 | 3.5 |
| 14 | 2.69 | 32.3 | 0.549 | 0.1536 | 4.2 |
| 15 | 2.82 | 32.2 | 0.482 | 0.1668 | 3.0 |
| 16 | 2.95 | 32.2 | 0.534 | 0.1781 | 3.4 |
| 17 | 3.08 | 32.1 | 0.551 | 0.1896 | 3.4 |
| 18 | 3.24 | 32.1 | 0.539 | 0.1934 | 3.1 |
| 19 | 3.37 | 32.0 | 0.446 | 0.1950 | 2.0 |
| 20 | 3.52 | 31.9 | 0.427 | 0.2112 | 1.9 |
| 21 | 3.68 | 31.9 | 0.370 | 0.2153 | 1.3 |
| 22 | 3.80 | 31.8 | 0.376 | 0.2316 | 1.4 |
| 23 | 3.92 | 31.7 | 0.460 | 0.2286 | 2.0 |
| 24 | 4.08 | 31.7 | 0.533 | 0.2475 | 2.3 |
| 25 | 4.22 | 31.6 | 0.479 | 0.2566 | 1.8 |
| 26 | 4.39 | 31.5 | 0.551 | 0.2543 | 2.4 |
| 27 | 4.53 | 31.4 | 0.473 | 0.2498 | 1.7 |
| 28 | 4.67 | 31.3 | 0.433 | 0.2695 | 1.4 |
| 29 | 4.82 | 31.2 | 0.433 | 0.2752 | 1.3 |
| 30 | 4.98 | 31.1 | 0.481 | 0.2813 | 1.6 |
| 31 | 5.16 | 31.0 | 0.455 | 0.3009 | 1.4 |
| 32 | 5.32 | 30.9 | 0.433 | 0.2995 | 1.3 |
| 33 | 5.47 | 30.8 | 0.480 | 0.3055 | 1.5 |
| 34 | 5.66 | 30.6 | 0.510 | 0.3080 | 1.7 |
| 35 | 5.84 | 30.5 | 0.526 | 0.3142 | 1.7 |
| 36 | 6.03 | 30.4 | 0.432 | 0.3315 | 1.1 |
| 37 | 6.20 | 30.2 | 0.443 | 0.3216 | 1.2 |
| 38 | 6.40 | 30.1 | 0.500 | 0.3269 | 1.5 |
| 39 | 6.60 | 29.9 | 0.492 | 0.3508 | 1.4 |
| 40 | 6.77 | 29.8 | 0.416 | 0.3258 | 1.0 |
| 41 | 6.90 | 29.7 | 0.399 | 0.3257 | 1.0 |
| 42 | 7.03 | 29.6 | 0.479 | 0.3278 | 1.4 |
| 43 | 7.20 | 29.4 | 0.527 | 0.3224 | 1.6 |
| 44 | 7.37 | 29.3 | 0.328 | 0.3129 | 0.7 |
| 45 | 7.51 | 29.1 | 0.366 | 0.3216 | 0.8 |
| 46 | 7.63 | 29.0 | 0.339 | 0.3224 | 0.7 |
| 47 | 7.75 | 28.9 | 0.300 | 0.3025 | 0.6 |
| 48 | 7.86 | 28.8 | 0.423 | 0.2966 | 1.1 |
| 49 | 8.01 | 28.7 | 0.465 | 0.2967 | 1.3 |
| 50 | 8.16 | 28.5 | 0.482 | 0.3026 | 1.5 |
| 51 | 8.34 | 28.3 | 0.473 | 0.3187 | 1.2 |
| 52 | 8.52 | 28.2 | 0.416 | 0.3750 | 1.0 |
| 53 | 8.74 | 27.9 | 0.605 | 0.3728 | 2.0 |
| 54 | 8.97 | 27.7 | 0.336 | 0.4069 | 0.5 |
| 55 | 9.26 | 27.4 | 0.400 | 0.5010 | 0.6 |
| 56 | 9.46 | 27.2 | 0.433 | 0.4750 | 0.8 |
| 57 | 9.74 | 26.9 | 0.388 | 0.4847 | 0.6 |
| 58 | 9.93 | 26.7 | 0.470 | 0.5006 | 0.8 |
| 59 | 10.28 | 26.3 | 0.394 | 0.6035 | 0.4 |
| 60 | 10.53 | 26.0 | 0.442 | 0.5742 | 0.6 |
| 61 | 10.83 | 25.7 | 0.416 | 0.7046 | 0.5 |
| 62 | 11.09 | 25.4 | 0.639 | 0.6037 | 1.2 |
| 63 | 11.37 | 25.1 | 0.743 | 0.5951 | 1.7 |
| 64 | 11.64 | 24.8 | 0.675 | 0.6053 | 1.2 |
| 65 | 12.07 | 24.3 | 1.045 | 0.6419 | 2.8 |
| 66 | 12.66 | 23.6 | 0.894 | 0.6470 | 1.9 |
| 67 | 13.05 | 23.1 | 0.917 | 0.6377 | 2.1 |
| 68 | 14.25 | 21.6 | 0.667 | 0.5858 | 1.3 |
| 69 | 14.46 | 21.4 | 0.561 | 0.6198 | 0.8 |
| 70 | 14.73 | 21.1 | 0.402 | 0.5436 | 0.4 |
| 71 | 15.14 | 20.6 | 0.473 | 0.5421 | 1.0 |
| 72 | 15.82 | 19.7 | 0.507 | 0.4860 | 0.7 |
| 73 | 16.08 | 19.4 | 0.145 | 0.3877 | 0.2 |
| 74 | 16.29 | 19.2 | 0.630 | 0.2095 | 2.5 |
| 75 | 16.54 | 18.9 | 1.013 | 0.2065 | 7.8 |
| 76 | 16.87 | 18.5 | 0.730 | 0.1959 | 3.2 |
| 77 | 17.17 | 18.1 | 0.853 | 0.2281 | 4.9 |
| 78 | 17.40 | 17.8 | 0.392 | 0.4881 | 0.7 |
| 79 | 17.63 | 17.6 | 0.649 | 0.5176 | 2.2 |
| 80 | 18.23 | 16.9 | 0.708 | 0.2790 | 2.1 |
| 81 | 18.45 | 16.6 | 0.508 | 0.2268 | 1.7 |
| 82 | 18.76 | 16.3 | 0.705 | 0.2227 | 3.0 |
| 83 | 18.90 | 16.1 | 0.601 | 0.2069 | 2.4 |
| 84 | 19.67 | 15.2 | 0.406 | 0.1658 | 1.3 |

The heat capacity comes to 2.32 MJ/(m³ K), and the last column to 0.529 W/(m K). The mean mode moves at 0.55 km/s and has a width of 0.30 THz, against a mean spacing between branches of 20.02/84 = 0.24 THz. Weighted by the particle conductivity, the median speed is 1.63 km/s, the median lifetime 3.0 ps and the median mean free path 5.3 nm.

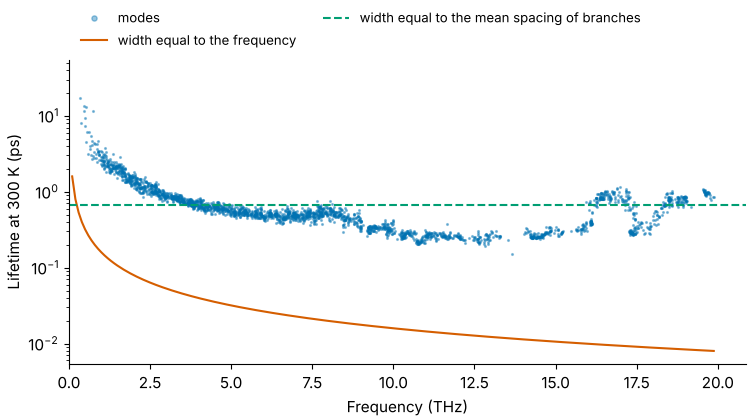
The lifetimes at 300 K of 2,500 modes of S5, picked at random from the mesh's distinct wave vectors. Modes below the dashed line overlap their neighbours, as do some above it where branches crowd. Below the solid line a mode would hardly oscillate, and none of those drawn lies there.

#### The conductivity

Conductivities are in W/(m K). x, y and z are the Cartesian axes in which the conventional cell's unit vectors are a = (1.000, 0.000, 0.001), b = (−0.008, −1.000, −0.001), c = (−0.006, −0.129, −0.992).

| T (K) | xx | yy | zz | yz | xz | xy | Mean as particles | Mean between branches | Mean in total | Width ÷ frequency, capped at 100%, mean by heat capacity |
| --- | --- | --- | --- | --- | --- | --- | --- | --- | --- | --- |
| 50 | 4.035 | 3.569 | 2.889 | −0.451 | 0.615 | −0.461 | 3.450 | 0.048 | 3.498 | 0.7% |
| 100 | 1.868 | 1.737 | 1.525 | −0.227 | 0.258 | −0.212 | 1.530 | 0.180 | 1.710 | 1.6% |
| 150 | 1.349 | 1.335 | 1.250 | −0.170 | 0.168 | −0.152 | 1.010 | 0.301 | 1.311 | 2.5% |
| 200 | 1.139 | 1.186 | 1.155 | −0.144 | 0.126 | −0.124 | 0.768 | 0.392 | 1.160 | 3.4% |
| 300 | 0.958 | 1.069 | 1.088 | −0.119 | 0.086 | −0.099 | 0.529 | 0.509 | 1.038 | 4.9% |
| 400 | 0.872 | 1.016 | 1.063 | −0.107 | 0.066 | −0.087 | 0.405 | 0.578 | 0.983 | 6.5% |
| 500 | 0.820 | 0.986 | 1.049 | −0.099 | 0.053 | −0.080 | 0.328 | 0.623 | 0.952 | 8.1% |
| 600 | 0.787 | 0.966 | 1.040 | −0.093 | 0.045 | −0.075 | 0.275 | 0.656 | 0.931 | 9.6% |
| 750 | 0.756 | 0.948 | 1.031 | −0.087 | 0.036 | −0.069 | 0.222 | 0.690 | 0.912 | 12.0% |
| 900 | 0.737 | 0.937 | 1.026 | −0.081 | 0.030 | −0.065 | 0.186 | 0.714 | 0.900 | 14.4% |

At 300 K the principal values are 0.898, 0.962 and 1.26, and the terms between branches give 49% of the mean. From 300 to 600 K the mean goes as T to the power −0.16, where particles with a classical heat capacity would give −1. The value at 50 K hangs on few modes, and is the least sure.

With the heat capacity C, the mean conductivity gives the diffusivity κ/C, which sets how fast a change of temperature spreads, and the effusivity √(κC), which sets how much heat a surface takes up.

| T (K) | κ (W/(m K)) | C (MJ/(m³ K)) | Diffusivity (mm²/s) | Effusivity (W √s/(m² K)) |
| --- | --- | --- | --- | --- |
| 100 | 1.71 | 1.23 | 1.39 | 1450 |
| 300 | 1.04 | 2.32 | 0.448 | 1550 |
| 600 | 0.931 | 2.62 | 0.355 | 1560 |

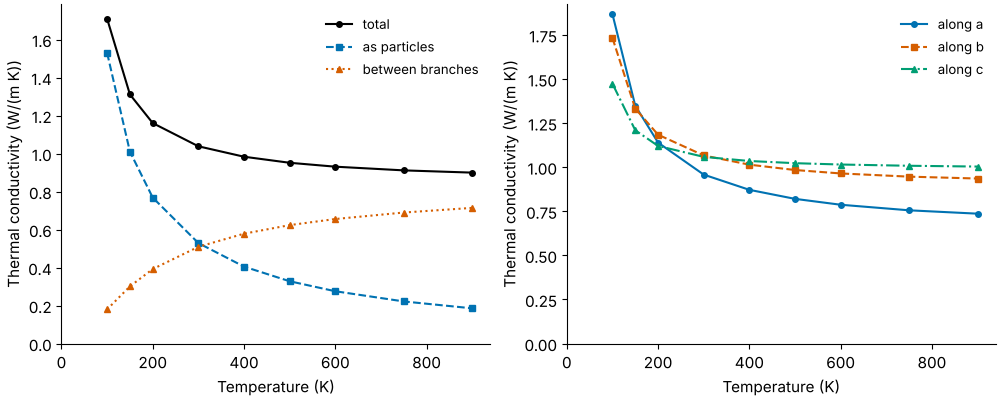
The lattice's thermal conductivity of S5, from the first run (on a mesh, with Lorentzian lines), as the mean over directions with its two parts (left), and in total along the conventional cell's axes (right).

#### Which phonons carry it

| Frequency (THz) | Particle conductivity at 300 K (mW/(m K)) |
| --- | --- |
| 0.00 to 1.00 | 278.2 |
| 1.00 to 2.00 | 112.7 |
| 2.00 to 3.01 | 29.9 |
| 3.01 to 4.01 | 15.1 |
| 4.01 to 5.01 | 12.1 |
| 5.01 to 6.01 | 8.4 |
| 6.01 to 7.02 | 7.4 |
| 7.02 to 8.02 | 7.2 |
| 8.02 to 9.02 | 6.7 |
| 9.02 to 10.02 | 2.6 |
| 10.02 to 11.03 | 2.0 |
| 11.03 to 12.03 | 4.7 |
| 12.03 to 13.03 | 4.9 |
| 13.03 to 14.03 | 1.1 |
| 14.03 to 15.03 | 2.7 |
| 15.03 to 16.04 | 1.6 |
| 16.04 to 17.04 | 15.1 |
| 17.04 to 18.04 | 6.7 |
| 18.04 to 19.04 | 8.2 |
| 19.04 to 20.05 | 1.8 |

| Mean free path up to (nm) | Share of the particle conductivity |
| --- | --- |
| 0.12 | 0.5% |
| 0.24 | 3.6% |
| 0.48 | 12.6% |
| 0.96 | 22.3% |
| 1.9 | 32.7% |
| 3.9 | 43.3% |
| 7.7 | 59.1% |
| 15 | 74.6% |
| 31 | 88.2% |
| 62 | 93.4% |

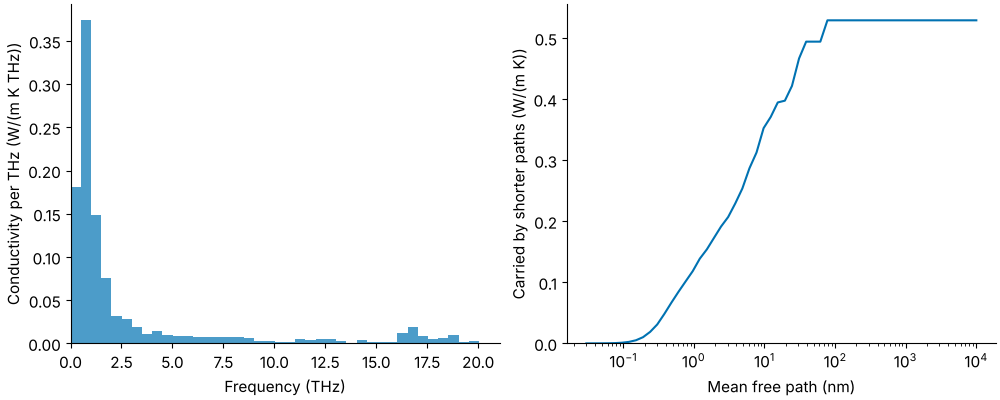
Which phonons of S5 carry the particle part of the conductivity at 300 K, by frequency (left) and accumulated over mean free path (right). Half of it comes from under 0.9 THz, and half from paths shorter than 5.3 nm.

Walls a distance L apart add a rate of about v/L to each mode. This is the mean conductivity with them, taking the terms between branches as unchanged, beside that of an isotopically pure crystal.

| T (K) | Large crystal | L = 10 nm | L = 30 nm | L = 100 nm | L = 1,000 nm | No isotopes |
| --- | --- | --- | --- | --- | --- | --- |
| 100 | 1.71 | 0.742 | 1.03 | 1.33 | 1.64 | 1.71 |
| 300 | 1.04 | 0.839 | 0.923 | 0.988 | 1.03 | 1.04 |
| 600 | 0.931 | 0.860 | 0.895 | 0.917 | 0.929 | 0.931 |

#### Convergence

At 300 K, as means over directions in W/(m K):

| Run | Wave vectors | Range of the constants (Å) | As particles | Between branches | Total |
| --- | --- | --- | --- | --- | --- |
| Main | 216 | 5.41 | 0.529 | 0.509 | 1.038 |
| Coarser mesh | 84 | 5.41 | 0.458 | 0.501 | 0.959 |
| Coarser mesh and shorter range | 84 | 4.44 | 0.475 | 0.501 | 0.976 |

The bar below also uses the test against r²SCAN+rVV10 that was made for the thermal expansion, in which the potential's harmonic forces were 0.97 times DFT's, and its anharmonic ones 0.98 times.

The runs' differences give an error bar on the mean at 300 K. Where the finer mesh gives more, what a mesh misses is taken to go as its spacing. The particle part goes as the harmonic constants to the power 3.5, over the square of the cubic ones, and the coherence roughly as the root of the harmonic ones. Scaling each set to match DFT's forces gives the last two rows.

| Source | Arithmetic | Change (W/(m K)) |
| --- | --- | --- |
| Mesh, carried on to an endless one | (1.038 − 0.959)/(∛(216/84) − 1) | 0.214 |
| Range of the constants | 0.976 − 0.959 | 0.017 |
| The potential against DFT, in the particle part | 0.529 × (0.98²/0.97^3.5 − 1) | 0.036 |
| The potential against DFT, in the coherence | 0.509 × (1/√0.97 − 1) | 0.008 |

The root of the sum of their squares is 0.218 W/(m K).

A finite mesh misses the longest sound waves, and relaxation times treat collisions that keep the crystal momentum as if they resisted the flow. Both tend to make the value too low, and leaving out four-phonon scattering and defects makes it too high.

### The polymorph's values

At 300 K the mean is 1.04 ± 0.22 W/(m K). That bar is the mean's alone, and covers the mesh and the range of the third-order constants, and the potential's difference from DFT. It doesn't cover the harmonic supercell's size, four-phonon scattering, the shift of frequencies with temperature or defects, which may matter more.

At 300 K S5 conducts 0.958, 1.07 and 1.06 W/(m K) along its conventional axes a, b and c. Half of its particle part comes from mean free paths under 5.3 nm, and grains of 30 nm would bring the mean down to 0.923 W/(m K).





Further known sources of error: the Lorentzian lines, which overstate the terms between branches.

## Inelastic neutron scattering of polymorph S5

The phonons here are calculated in the learned interatomic potential that was used for the structure search.

A neutron that creates a phonon loses that phonon's energy, so the scattering at each momentum transfer Q maps the spectrum. For one mode of angular frequency ω and eigenvector e, the strength is |Σ b·exp(−Q·U·Q/2)·(Q·e)/√m|²·(n + 1)·ħ/(2ω). Σ runs over the primitive cell's N atoms, b is the natural element's coherent scattering length in pymatgen's table, U the atom's mean square displacement, m its mass and n the mode's occupation. The dynamical matrix is taken at Q with the atoms' positions in its phases, so e already holds the phase factor through which the atoms interfere. S(Q, E) is the sum of the strengths in an energy bin, averaged over the directions of Q, and divided by N and by the bin's width. Modes under 0.1 THz are left out.

### Polymorph S5

The phonons are the learned potential's, from a supercell of 2548 atoms. In each of 40 shells of Q, 0.25 1/Å thick, 100 vectors were drawn at random. The table gives S(Q, E) in thousandths of fm² per meV and atom, averaged over ranges of Q in 1/Å. Empty rows are skipped. Below the optical modes the scattering comes from few of the vectors, and is the least sure. Warming fills the low modes, but its thermal factor also weakens every one-phonon line, so the warm spectrum can lie under the cold one at high energies.

| Energy (meV) | 20 K, Q 0 to 2 | 20 K, Q 2 to 4 | 20 K, Q 4 to 6 | 20 K, Q 6 to 8 | 20 K, Q 8 to 10 | 300 K, Q 2 to 10 |
| --- | --- | --- | --- | --- | --- | --- |
| 0.0 to 2.2 | 2.2 | 24.6 | 71.6 | 134.2 | 126.8 | 414.4 |
| 2.2 to 4.3 | 4.6 | 46.5 | 123.0 | 233.6 | 276.0 | 502.9 |
| 4.3 to 6.5 | 4.1 | 49.1 | 125.2 | 223.7 | 282.7 | 353.6 |
| 6.5 to 8.6 | 4.6 | 54.0 | 135.9 | 238.3 | 303.5 | 288.9 |
| 8.6 to 10.8 | 4.2 | 43.8 | 107.9 | 186.6 | 253.3 | 186.5 |
| 10.8 to 12.9 | 3.1 | 36.0 | 86.0 | 150.9 | 197.9 | 126.3 |
| 12.9 to 15.1 | 2.6 | 33.2 | 80.5 | 138.2 | 186.5 | 99.4 |
| 15.1 to 17.2 | 2.5 | 33.1 | 78.2 | 132.4 | 188.0 | 88.8 |
| 17.2 to 19.4 | 2.6 | 27.2 | 64.1 | 114.3 | 154.3 | 67.0 |
| 19.4 to 21.5 | 2.2 | 23.3 | 58.7 | 99.4 | 137.8 | 56.5 |
| 21.5 to 23.7 | 2.0 | 20.6 | 52.1 | 89.8 | 117.5 | 47.8 |
| 23.7 to 25.8 | 2.0 | 18.4 | 46.6 | 79.6 | 111.1 | 41.3 |
| 25.8 to 28.0 | 2.0 | 14.5 | 36.2 | 64.8 | 88.5 | 31.0 |
| 28.0 to 30.1 | 2.7 | 18.0 | 45.2 | 75.6 | 108.1 | 35.9 |
| 30.1 to 32.3 | 3.4 | 20.5 | 51.0 | 91.6 | 121.2 | 38.2 |
| 32.3 to 34.4 | 2.6 | 13.4 | 34.5 | 59.9 | 83.7 | 24.9 |
| 34.4 to 36.6 | 2.0 | 10.0 | 24.8 | 44.2 | 63.3 | 18.7 |
| 36.6 to 38.7 | 1.9 | 8.8 | 22.1 | 39.5 | 55.4 | 16.9 |
| 38.7 to 40.9 | 1.9 | 9.2 | 21.3 | 40.3 | 54.2 | 16.5 |
| 40.9 to 43.0 | 1.2 | 6.6 | 15.5 | 28.4 | 40.4 | 11.4 |
| 43.0 to 45.2 | 1.1 | 5.7 | 14.9 | 27.0 | 37.6 | 10.7 |
| 45.2 to 47.3 | 1.0 | 6.7 | 16.5 | 29.8 | 42.5 | 12.6 |
| 47.3 to 49.5 | 0.6 | 4.9 | 12.0 | 21.8 | 31.7 | 9.4 |
| 49.5 to 51.7 | 0.3 | 2.8 | 7.5 | 12.2 | 19.6 | 5.6 |
| 51.7 to 53.8 | 0.4 | 4.0 | 10.2 | 18.7 | 27.1 | 8.2 |
| 53.8 to 56.0 | 0.2 | 1.6 | 4.3 | 6.9 | 9.7 | 3.1 |
| 56.0 to 58.1 | 0.0 | 0.1 | 0.3 | 0.3 | 0.8 | 0.2 |
| 58.1 to 60.3 | 0.9 | 4.8 | 12.2 | 20.5 | 33.7 | 9.4 |
| 60.3 to 62.4 | 0.6 | 3.6 | 9.3 | 15.7 | 24.0 | 6.9 |
| 62.4 to 64.6 | 0.4 | 2.1 | 5.5 | 8.8 | 13.8 | 3.9 |
| 64.6 to 66.7 | 1.2 | 4.7 | 13.3 | 21.3 | 36.6 | 9.8 |
| 66.7 to 68.9 | 0.6 | 4.1 | 11.2 | 17.7 | 26.1 | 6.6 |
| 68.9 to 71.0 | 0.4 | 2.9 | 7.8 | 12.3 | 19.2 | 4.7 |
| 71.0 to 73.2 | 1.3 | 5.1 | 13.2 | 23.3 | 35.1 | 9.2 |
| 73.2 to 75.3 | 0.5 | 1.8 | 4.8 | 8.3 | 11.8 | 3.1 |
| 75.3 to 77.5 | 0.9 | 3.8 | 10.5 | 17.2 | 25.7 | 6.4 |
| 77.5 to 79.6 | 0.8 | 3.1 | 7.1 | 11.7 | 20.1 | 4.6 |
| 79.6 to 81.8 | 0.4 | 1.6 | 4.3 | 7.3 | 11.9 | 3.1 |
| 81.8 to 83.9 | 0.1 | 0.2 | 0.4 | 1.0 | 1.3 | 0.4 |

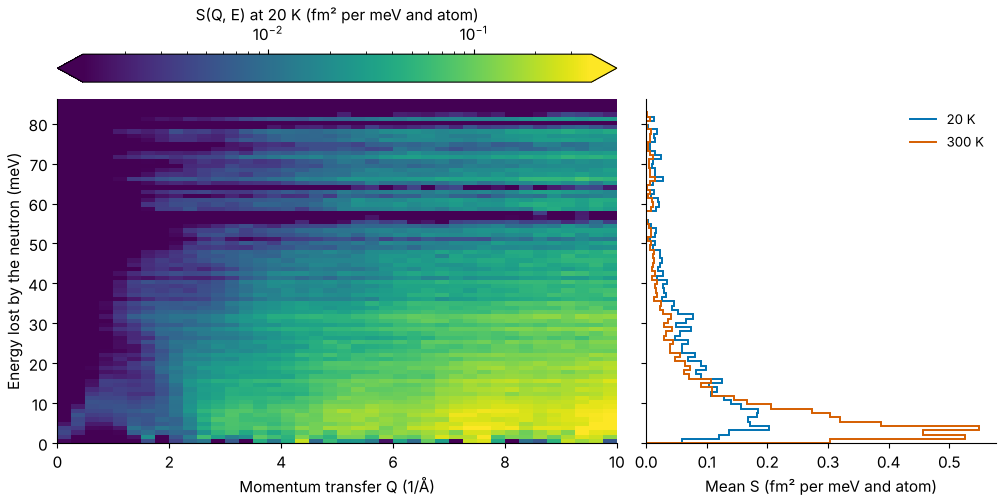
The coherent one-phonon scattering by a powder of S5 at 20 K (left, on a logarithmic scale), and its mean over Q from 2 to 10 1/Å at two temperatures (right). The speckle comes from sampling 100 vectors in each shell of Q.

These are the peaks of the mean spectrum at 20 K. A peak is a bin, 1.08 meV wide, that stands over three combined standard errors above the dip between it and any higher one. The search starts after the first bin that lies wholly above 0.1 THz, and at most the ten highest are listed.

| Energy (meV) | THz | S (fm² per meV and atom) | Standard error of S over ten batches of directions |
| --- | --- | --- | --- |
| 3.8 | 0.91 | 0.2026 | ±0.0056 |
| 8.1 | 1.95 | 0.1836 | ±0.0028 |
| 13.5 | 3.25 | 0.1160 | ±0.0019 |
| 15.6 | 3.77 | 0.1255 | ±0.0016 |
| 18.8 | 4.55 | 0.0986 | ±0.0013 |
| 22.1 | 5.33 | 0.0805 | ±0.0016 |
| 25.3 | 6.11 | 0.0686 | ±0.0016 |
| 28.5 | 6.90 | 0.0738 | ±0.0011 |
| 31.7 | 7.68 | 0.0768 | ±0.0014 |
| 40.4 | 9.76 | 0.0344 | ±0.0007 |

### Limits

As a test, six supercells were drawn from the harmonic phonons' own distribution of displacements, with zero-point motion. This is the rms force that the harmonic constants miss in them, as a share of the whole, at the first of 100, 300 and 600 K where it passes 40%. The test's supercell is smaller than the phonons', and has harmonic constants of its own. A large share need not shift an element's mean frequency much.

| T (K) | All atoms of S5 | F | Ga | Sb |
| --- | --- | --- | --- | --- |
| 600 | 43% | 43% | 38% | 45% |

The bars cover the sampling alone. Incoherent scattering, absorption, scattering by several phonons and the modes' widths are left out, as is which Q and E an instrument can reach. With the force constants interpolated between the supercell's own wave vectors, S5 has imaginary modes down to 0.47i THz, which are left out of any sum that meets them. At q = (0, −1/6, 0) in the conventional cell's reciprocal axes, interpolation gives 0.47i THz, and a supercell that holds that wave vector gives 0.30 THz. So that mode is an artefact of the interpolation. False softness tends to overstate the atoms' thermal motion, and makes other values that hang on the lowest modes less sure. In S5 43% of the rms force at 600 K isn't harmonic, so its values at that temperature and above are rough. No separate long-range electric term is added to the phonons, so the splitting of longitudinal from transverse optical modes is missing at Γ and rough near it.

## Powder patterns and thermal motion of polymorph S5

DFT here is VASP in r²SCAN+rVV10.

The phonons here are calculated in the learned interatomic potential that was used for the structure search.

A powder pattern is how a laboratory would recognise the phase. The lines' places follow from the cell by Bragg's law, λ = 2d sin θ, and their strengths from the structure factor F = Σ f·exp(−2π² g·U·g)·exp(2πi g·r), summed over the atoms. Here g is the reciprocal vector of length 1/d, r an atom's place, U its tensor of mean square displacements, and f its scattering strength. For X-rays f starts at the atomic number and falls with sin θ/λ, and for neutrons it's a fixed length, which doesn't grow with the atomic number. Both come from standard tables for neutral, natural atoms. The wavelength is set to λ = 1.5406 Å (copper Kα₁) throughout.

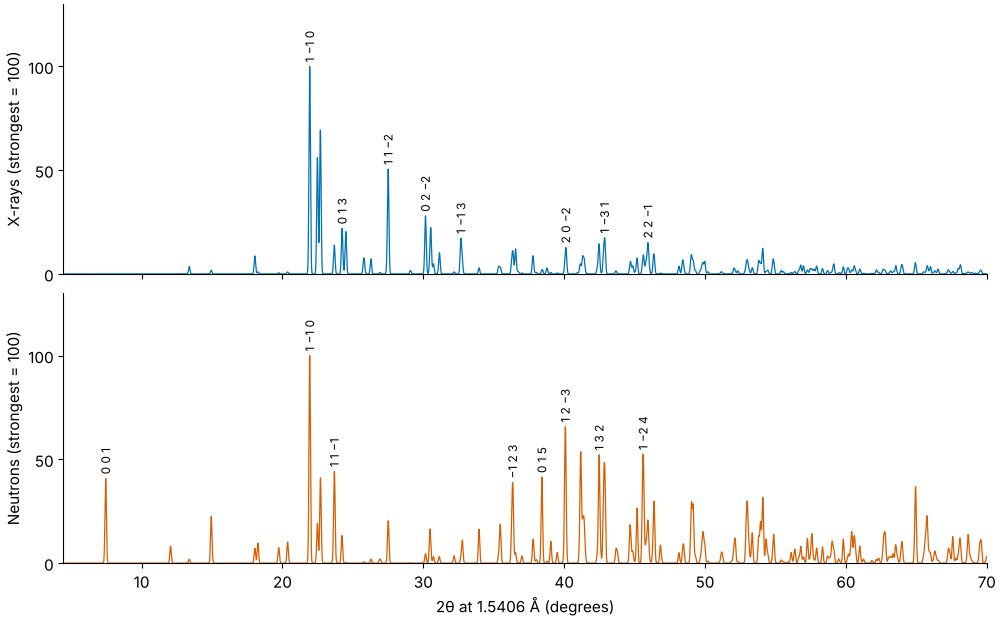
The calculated powder pattern of S5, for X-rays (top) and neutrons (bottom). Lines are given a full width of 0.12°, and some strong peaks are labelled, in the conventional cell of S5, by the reflection that adds the most at their top.

### Polymorph S5

DFT's static cell, in P1, has a = 4.778, b = 7.351 and c = 11.798 Å, with α = 83.1°, β = 89.9° and γ = 89.4°. The thermal strain comes from the learned potential's phonons in twelve strained cells. To first order it is the elastic compliance times Σ E·γ/V, where E is a mode's energy with its zero-point part, γ its Grüneisen tensor and V the volume. At 300 K that gives 1.63%, 0.54% and 1.24% along a, b and c. The cell then has a = 4.856, b = 7.391 and c = 11.945 Å, with α = 83.0°, β = 89.9° and γ = 90.0°, which is 3.4% larger in volume. The fractional coordinates are left as DFT's.

#### Thermal motion

An atom of mass m has U = Σ E·e·e*/(m·ω²), averaged over the mesh's wave vectors and summed over the branches, where E is a mode's energy with its zero-point part and e the atom's part of its eigenvector. These come from the learned potential's harmonic phonons, on a mesh of 12×8×6. A finite mesh misses a little of the longest waves' motion. At 300 K the distinct sites have the following, in Å², with B = 8π²U for the mean.

| Element and Wyckoff letter | x | y | z | Least U | Middle | Greatest | Mean U | B |
| --- | --- | --- | --- | --- | --- | --- | --- | --- |
| F a | 0.8443 | 0.9546 | 0.8456 | 0.0167 | 0.0252 | 0.0499 | 0.0306 | 2.42 |
| F a | 0.6194 | 0.2615 | 0.7666 | 0.0175 | 0.0332 | 0.0420 | 0.0309 | 2.44 |
| F a | 0.3588 | 0.7215 | 0.8605 | 0.0157 | 0.0209 | 0.0484 | 0.0284 | 2.24 |
| F a | 0.9778 | 0.2113 | 0.9683 | 0.0156 | 0.0262 | 0.0365 | 0.0261 | 2.06 |
| F a | 0.1742 | 0.0201 | 0.2419 | 0.0165 | 0.0221 | 0.0282 | 0.0223 | 1.76 |
| F a | 0.7108 | 0.4130 | 0.3138 | 0.0134 | 0.0172 | 0.0219 | 0.0175 | 1.38 |
| F a | 0.1475 | 0.2705 | 0.3948 | 0.0132 | 0.0157 | 0.0228 | 0.0172 | 1.36 |
| F a | 0.3880 | 0.6930 | 0.0897 | 0.0160 | 0.0268 | 0.0348 | 0.0258 | 2.04 |
| F a | 0.1164 | 0.4537 | 0.7777 | 0.0132 | 0.0308 | 0.0397 | 0.0279 | 2.20 |
| F a | 0.6774 | 0.1538 | 0.1562 | 0.0139 | 0.0211 | 0.0297 | 0.0215 | 1.70 |
| F a | 0.8887 | 0.8660 | 0.0650 | 0.0168 | 0.0294 | 0.0358 | 0.0273 | 2.16 |
| F a | 0.4726 | 0.4021 | 0.9804 | 0.0176 | 0.0256 | 0.0353 | 0.0262 | 2.07 |
| F a | 0.6925 | 0.6626 | 0.4654 | 0.0152 | 0.0198 | 0.0328 | 0.0226 | 1.79 |
| F a | 0.1896 | 0.5009 | 0.5573 | 0.0144 | 0.0258 | 0.0319 | 0.0240 | 1.90 |
| F a | 0.7272 | 0.3114 | 0.5454 | 0.0125 | 0.0253 | 0.0376 | 0.0251 | 1.98 |
| F a | 0.2691 | 0.8832 | 0.4566 | 0.0135 | 0.0223 | 0.0280 | 0.0212 | 1.68 |
| F a | 0.1335 | 0.6337 | 0.3314 | 0.0111 | 0.0201 | 0.0407 | 0.0240 | 1.89 |
| F a | 0.7167 | 0.0488 | 0.3724 | 0.0112 | 0.0194 | 0.0334 | 0.0213 | 1.68 |
| F a | 0.5645 | 0.9792 | 0.6480 | 0.0151 | 0.0261 | 0.0385 | 0.0266 | 2.10 |
| F a | 0.1275 | 0.3767 | 0.1639 | 0.0120 | 0.0243 | 0.0367 | 0.0243 | 1.92 |
| F a | 0.0502 | 0.7881 | 0.6696 | 0.0177 | 0.0258 | 0.0320 | 0.0252 | 1.99 |
| Ga a | 0.9378 | 0.4716 | 0.4402 | 0.0111 | 0.0142 | 0.0158 | 0.0137 | 1.08 |
| Ga a | 0.9280 | 0.2121 | 0.2692 | 0.0109 | 0.0133 | 0.0167 | 0.0137 | 1.08 |
| Sb a | 0.6500 | 0.0579 | 0.9892 | 0.0140 | 0.0150 | 0.0204 | 0.0165 | 1.30 |
| Sb a | 0.1437 | 0.5510 | 0.0046 | 0.0130 | 0.0165 | 0.0175 | 0.0156 | 1.24 |
| Sb a | 0.8843 | 0.1194 | 0.6847 | 0.0136 | 0.0177 | 0.0211 | 0.0174 | 1.38 |
| Sb a | 0.3748 | 0.6286 | 0.6972 | 0.0128 | 0.0157 | 0.0189 | 0.0158 | 1.25 |
| Sb a | 0.4695 | 0.8281 | 0.3254 | 0.0111 | 0.0133 | 0.0156 | 0.0133 | 1.05 |

| T (K) | Mean U of F | Mean U of Ga | Mean U of Sb |
| --- | --- | --- | --- |
| 0 | 0.0048 | 0.0017 | 0.0017 |
| 100 | 0.0096 | 0.0050 | 0.0055 |
| 200 | 0.0169 | 0.0093 | 0.0106 |
| 300 | 0.0246 | 0.0137 | 0.0157 |
| 400 | 0.0324 | 0.0181 | 0.0209 |
| 600 | 0.0481 | 0.0271 | 0.0313 |
| 900 | 0.0719 | 0.0405 | 0.0469 |

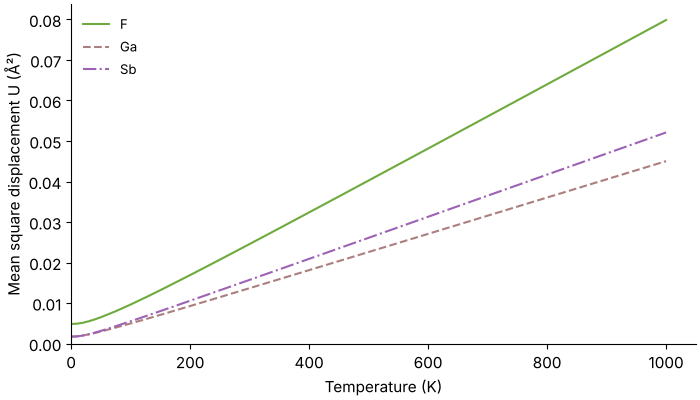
The harmonic mean square displacement along one direction in S5, averaged over directions and over each element's atoms. What remains at 0 K is zero-point motion.

#### The strongest X-ray line, worked through

For 1 −1 0, d = 4.0492 Å, so 2θ = 21.93° and sin θ/λ = 0.1235 per Å. Each element's sum is over its atoms in the calculated cell of 28, and holds their phases and thermal factors.

| Element | f (electrons) | Sum, real part | Imaginary part |
| --- | --- | --- | --- |
| F | 7.98 | −2.645 | −2.670 |
| Ga | 27.79 | −1.168 | −0.751 |
| Sb | 45.76 | −2.189 | −3.786 |

Adding f times each sum gives |F| = 264.6 electrons. The line's strength is |F|² times the number of equivalent reflections, 2, times the Lorentz and polarisation factor (1 + cos²2θ)/(sin²θ·cos θ) = 52.4. Neutrons have the same form without the factor 1 + cos²2θ.

#### Lines

From 2θ = 3.1° to 70°, 289 distinct reflections reach 1% of the strongest for X-rays or for neutrons. These are the 150 strongest. Reflections that overlap are listed apart.

| h k l | d (Å) | 2θ (°) | Equivalents | X-ray F (electrons) | X-ray strength (strongest = 100) | Neutron F (fm) | Neutron strength (strongest = 100) |
| --- | --- | --- | --- | --- | --- | --- | --- |
| 0 0 1 | 11.8549 | 7.45 | 2 | 0.6 | 0.0 | 13.1 | 48.3 |
| 0 1 0 | 7.3351 | 12.06 | 2 | 1.4 | 0.0 | 9.5 | 9.7 |
| 0 0 2 | 5.9274 | 14.93 | 2 | 16.0 | 0.8 | 10.0 | 7.1 |
| 0 1 −1 | 5.9218 | 14.95 | 2 | 18.4 | 1.1 | 16.7 | 19.6 |
| 0 1 2 | 4.9137 | 18.04 | 2 | 66.1 | 9.3 | 13.3 | 8.6 |
| 1 0 0 | 4.8557 | 18.26 | 2 | 22.6 | 1.1 | 15.5 | 11.4 |
| 1 0 1 | 4.4974 | 19.72 | 2 | 13.0 | 0.3 | 13.1 | 7.0 |
| 0 1 −2 | 4.3570 | 20.37 | 2 | 25.1 | 1.0 | 17.7 | 12.0 |
| 1 −1 0 | 4.0492 | 21.93 | 2 | 264.6 | 100.0 | 54.8 | 100.0 |
| 1 1 0 | 4.0487 | 21.94 | 2 | 72.0 | 7.4 | 23.6 | 18.5 |
| 0 0 3 | 3.9516 | 22.48 | 2 | 210.6 | 60.1 | 26.8 | 22.8 |
| 1 1 1 | 3.9157 | 22.69 | 2 | 235.7 | 73.9 | 34.3 | 36.6 |
| −1 1 1 | 3.9110 | 22.72 | 2 | 20.9 | 0.6 | 20.9 | 13.5 |
| 1 −1 1 | 3.7574 | 23.66 | 2 | 73.6 | 6.6 | 20.1 | 11.7 |
| 1 1 −1 | 3.7523 | 23.69 | 2 | 77.6 | 7.3 | 37.9 | 41.1 |
| 0 1 3 | 3.6716 | 24.22 | 2 | 106.3 | 13.1 | 23.9 | 15.7 |
| 0 2 0 | 3.6675 | 24.25 | 2 | 98.6 | 11.3 | 1.5 | 0.1 |
| 0 2 1 | 3.6314 | 24.49 | 2 | 138.8 | 21.8 | 3.9 | 0.4 |
| −1 1 2 | 3.4504 | 25.80 | 2 | 75.7 | 5.8 | 4.5 | 0.5 |
| 0 2 −1 | 3.3886 | 26.28 | 2 | 89.2 | 7.8 | 9.9 | 2.3 |
| 1 −1 2 | 3.2460 | 27.46 | 2 | 94.0 | 7.9 | 7.3 | 1.1 |
| 1 1 −2 | 3.2398 | 27.51 | 2 | 236.2 | 49.5 | 33.0 | 23.5 |
| 0 0 4 | 2.9637 | 30.13 | 2 | 103.6 | 7.8 | 9.3 | 1.6 |
| 0 2 −2 | 2.9609 | 30.16 | 2 | 178.1 | 23.1 | 14.9 | 4.0 |
| 1 1 3 | 2.9318 | 30.47 | 2 | 86.1 | 5.3 | 31.6 | 17.7 |
| −1 1 3 | 2.9255 | 30.53 | 2 | 162.7 | 18.8 | 11.2 | 2.2 |
| 0 2 3 | 2.8689 | 31.15 | 2 | 119.4 | 9.7 | 10.3 | 1.8 |
| 1 −1 3 | 2.7399 | 32.66 | 2 | 162.3 | 16.2 | 12.6 | 2.5 |
| −1 2 2 | 2.7306 | 32.77 | 2 | 79.9 | 3.9 | 27.4 | 11.6 |
| 0 1 −4 | 2.6380 | 33.96 | 2 | 74.4 | 3.1 | 36.5 | 19.3 |
| 1 −2 2 | 2.5295 | 35.46 | 2 | 52.0 | 1.4 | 37.9 | 19.2 |
| 1 1 4 | 2.4750 | 36.27 | 2 | 91.2 | 4.1 | 27.9 | 10.0 |
| 1 2 3 | 2.4719 | 36.31 | 2 | 92.5 | 4.2 | 37.1 | 17.6 |
| −1 1 4 | 2.4699 | 36.34 | 2 | 24.6 | 0.3 | 20.9 | 5.6 |
| −1 2 3 | 2.4682 | 36.37 | 2 | 127.5 | 7.9 | 44.7 | 25.5 |
| 0 2 4 | 2.4568 | 36.54 | 2 | 153.7 | 11.4 | 21.2 | 5.7 |
| 2 0 0 | 2.4279 | 37.00 | 2 | 33.9 | 0.5 | 18.4 | 4.2 |
| 2 0 1 | 2.3797 | 37.77 | 2 | 132.6 | 7.9 | 22.0 | 5.7 |
| 2 0 −1 | 2.3773 | 37.81 | 2 | 66.7 | 2.0 | 27.1 | 8.8 |
| 0 1 5 | 2.3415 | 38.41 | 2 | 55.1 | 1.3 | 64.7 | 48.3 |
| 2 −1 0 | 2.3050 | 39.05 | 2 | 26.9 | 0.3 | 20.6 | 4.7 |
| 2 1 0 | 2.3048 | 39.05 | 2 | 33.8 | 0.5 | 26.3 | 7.8 |
| 2 1 1 | 2.2799 | 39.49 | 2 | 17.7 | 0.1 | 20.1 | 4.4 |
| 1 −2 3 | 2.2507 | 40.03 | 2 | 42.3 | 0.7 | 38.5 | 15.9 |
| 1 2 −3 | 2.2475 | 40.09 | 2 | 82.4 | 2.7 | 75.1 | 60.4 |
| 2 1 −1 | 2.2453 | 40.13 | 2 | 44.6 | 0.8 | 23.8 | 6.1 |
| 2 0 −2 | 2.2447 | 40.14 | 2 | 152.0 | 9.0 | 10.1 | 1.1 |
| 1 2 4 | 2.1939 | 41.11 | 2 | 84.6 | 2.6 | 30.6 | 9.6 |
| 1 3 1 | 2.1911 | 41.17 | 2 | 81.9 | 2.5 | 34.9 | 12.4 |
| −1 2 4 | 2.1905 | 41.18 | 2 | 29.9 | 0.3 | 23.4 | 5.6 |
| −1 3 1 | 2.1904 | 41.18 | 2 | 42.0 | 0.7 | 63.3 | 41.0 |
| 1 −3 0 | 2.1839 | 41.31 | 2 | 150.2 | 8.3 | 35.6 | 12.9 |
| 1 3 0 | 2.1837 | 41.31 | 2 | 11.8 | 0.1 | 26.0 | 6.9 |
| 0 1 −5 | 2.1793 | 41.40 | 2 | 54.4 | 1.1 | 38.0 | 14.6 |
| 0 2 −4 | 2.1785 | 41.41 | 2 | 115.2 | 4.8 | 9.3 | 0.9 |
| 2 1 2 | 2.1784 | 41.42 | 2 | 57.1 | 1.2 | 24.1 | 5.9 |
| −2 1 2 | 2.1750 | 41.48 | 2 | 43.3 | 0.7 | 22.7 | 5.2 |
| 1 3 2 | 2.1266 | 42.47 | 2 | 180.6 | 11.2 | 71.3 | 49.1 |
| −1 3 2 | 2.1252 | 42.50 | 2 | 92.5 | 2.9 | 34.1 | 11.2 |
| 2 −1 2 | 2.1226 | 42.56 | 2 | 15.6 | 0.1 | 23.8 | 5.4 |
| 0 2 5 | 2.1125 | 42.77 | 2 | 62.4 | 1.3 | 23.2 | 5.1 |
| 1 1 5 | 2.1111 | 42.80 | 2 | 162.0 | 8.9 | 58.0 | 32.0 |
| 1 −3 1 | 2.1076 | 42.88 | 2 | 152.9 | 7.9 | 50.1 | 23.8 |
| −1 1 5 | 2.1071 | 42.89 | 2 | 42.8 | 0.6 | 23.6 | 5.3 |
| 1 3 −1 | 2.1065 | 42.90 | 2 | 151.2 | 7.7 | 42.1 | 16.8 |
| 2 0 3 | 2.0709 | 43.67 | 2 | 70.5 | 1.6 | 28.6 | 7.5 |
| 2 0 −3 | 2.0663 | 43.78 | 2 | 14.2 | 0.1 | 25.1 | 5.8 |
| 2 1 3 | 2.0272 | 44.66 | 2 | 96.1 | 2.8 | 44.2 | 17.3 |
| 2 −2 0 | 2.0246 | 44.73 | 2 | 116.5 | 4.2 | 25.3 | 5.7 |
| 2 2 1 | 2.0189 | 44.86 | 2 | 84.3 | 2.2 | 22.3 | 4.4 |
| −1 3 3 | 2.0055 | 45.17 | 2 | 163.1 | 8.0 | 59.8 | 31.0 |
| 1 −2 4 | 1.9891 | 45.57 | 2 | 81.1 | 1.9 | 64.7 | 35.7 |
| 1 1 −5 | 1.9865 | 45.63 | 2 | 150.1 | 6.6 | 26.2 | 5.9 |
| 1 2 −4 | 1.9862 | 45.64 | 2 | 75.4 | 1.7 | 63.5 | 34.3 |
| 1 3 −2 | 1.9794 | 45.81 | 2 | 115.8 | 3.9 | 31.2 | 8.3 |
| 0 0 6 | 1.9758 | 45.89 | 2 | 127.0 | 4.7 | 28.3 | 6.7 |
| 2 −2 1 | 1.9744 | 45.93 | 2 | 118.8 | 4.1 | 31.8 | 8.5 |
| 2 2 −1 | 1.9728 | 45.97 | 2 | 186.2 | 10.0 | 38.5 | 12.5 |
| 2 2 2 | 1.9578 | 46.34 | 2 | 148.0 | 6.2 | 28.8 | 6.9 |
| 2 1 −3 | 1.9564 | 46.37 | 2 | 48.0 | 0.7 | 41.4 | 14.2 |
| −2 2 2 | 1.9555 | 46.40 | 2 | 136.2 | 5.2 | 45.1 | 16.9 |
| 1 2 5 | 1.9386 | 46.82 | 2 | 37.0 | 0.4 | 34.5 | 9.7 |
| 0 2 −5 | 1.8885 | 48.14 | 2 | 124.2 | 4.0 | 27.8 | 6.0 |
| 2 −2 2 | 1.8787 | 48.41 | 2 | 142.7 | 5.2 | 28.1 | 6.1 |
| 2 2 −2 | 1.8761 | 48.48 | 2 | 84.3 | 1.8 | 24.9 | 4.8 |
| −1 3 4 | 1.8567 | 49.02 | 2 | 131.6 | 4.3 | 31.3 | 7.4 |
| 2 1 4 | 1.8565 | 49.03 | 2 | 115.1 | 3.3 | 55.0 | 22.8 |
| −2 1 4 | 1.8522 | 49.15 | 2 | 88.5 | 1.9 | 52.8 | 21.0 |
| −2 2 3 | 1.8518 | 49.16 | 2 | 129.9 | 4.2 | 32.1 | 7.7 |
| 0 4 1 | 1.8467 | 49.31 | 2 | 88.5 | 1.9 | 23.6 | 4.2 |
| 1 −3 3 | 1.8295 | 49.80 | 2 | 91.1 | 2.0 | 28.9 | 6.1 |
| 1 3 −3 | 1.8277 | 49.85 | 2 | 126.4 | 3.8 | 34.1 | 8.5 |
| 1 1 6 | 1.8265 | 49.89 | 2 | 47.4 | 0.5 | 27.6 | 5.6 |
| −1 1 6 | 1.8234 | 49.98 | 2 | 161.1 | 6.2 | 36.4 | 9.7 |
| 2 1 −4 | 1.7844 | 51.15 | 2 | 67.4 | 1.0 | 25.1 | 4.4 |
| 2 −2 3 | 1.7558 | 52.04 | 2 | 111.0 | 2.7 | 32.8 | 7.4 |
| 2 2 −3 | 1.7528 | 52.14 | 2 | 85.4 | 1.6 | 43.2 | 12.7 |
| 1 1 −6 | 1.7288 | 52.92 | 2 | 121.9 | 3.1 | 40.7 | 11.0 |
| 2 2 4 | 1.7286 | 52.93 | 2 | 75.3 | 1.2 | 34.9 | 8.1 |
| 2 3 1 | 1.7265 | 52.99 | 2 | 97.4 | 2.0 | 39.9 | 10.6 |
| −2 3 1 | 1.7259 | 53.02 | 2 | 98.6 | 2.0 | 48.7 | 15.7 |
| 2 3 0 | 1.7227 | 53.12 | 2 | 72.6 | 1.1 | 27.3 | 4.9 |
| −1 2 6 | 1.7159 | 53.35 | 2 | 91.6 | 1.7 | 46.2 | 14.0 |
| 1 3 5 | 1.7027 | 53.80 | 2 | 173.1 | 6.0 | 45.1 | 13.2 |
| 2 0 5 | 1.6984 | 53.94 | 2 | 157.0 | 4.9 | 57.8 | 21.5 |
| 2 3 2 | 1.6947 | 54.07 | 2 | 80.7 | 1.3 | 28.6 | 5.2 |
| 2 0 −5 | 1.6942 | 54.09 | 2 | 171.4 | 5.8 | 49.1 | 15.5 |
| 0 0 7 | 1.6936 | 54.11 | 2 | 124.2 | 3.1 | 27.6 | 4.9 |
| −2 3 2 | 1.6932 | 54.12 | 2 | 70.0 | 1.0 | 41.1 | 10.8 |
| 2 1 5 | 1.6874 | 54.32 | 2 | 80.5 | 1.3 | 45.2 | 13.0 |
| 1 −3 4 | 1.6738 | 54.80 | 2 | 158.5 | 4.9 | 23.4 | 3.4 |
| 1 3 −4 | 1.6720 | 54.86 | 2 | 136.9 | 3.6 | 41.5 | 10.8 |
| 0 3 6 | 1.6379 | 56.11 | 2 | 65.5 | 0.8 | 31.6 | 6.1 |
| −2 3 3 | 1.6306 | 56.38 | 2 | 78.3 | 1.1 | 34.5 | 7.1 |
| 2 2 −4 | 1.6199 | 56.79 | 2 | 156.7 | 4.4 | 38.7 | 8.9 |
| 0 1 −7 | 1.6076 | 57.26 | 2 | 108.4 | 2.1 | 48.3 | 13.7 |
| 1 4 −2 | 1.5993 | 57.59 | 2 | 92.1 | 1.5 | 45.7 | 12.1 |
| 0 4 −3 | 1.5907 | 57.93 | 2 | 141.7 | 3.4 | 36.7 | 7.8 |
| 3 −1 0 | 1.5806 | 58.33 | 2 | 91.8 | 1.4 | 27.1 | 4.2 |
| 3 1 0 | 1.5805 | 58.34 | 2 | 91.4 | 1.4 | 29.9 | 5.1 |
| −1 4 4 | 1.5638 | 59.02 | 2 | 62.2 | 0.6 | 42.5 | 10.1 |
| 3 1 −1 | 1.5608 | 59.15 | 2 | 153.8 | 3.8 | 32.2 | 5.8 |
| 0 4 5 | 1.5449 | 59.81 | 2 | 152.7 | 3.7 | 49.7 | 13.5 |
| −3 1 2 | 1.5364 | 60.18 | 2 | 120.1 | 2.3 | 28.7 | 4.5 |
| 2 1 6 | 1.5313 | 60.40 | 2 | 75.9 | 0.9 | 41.8 | 9.5 |
| 2 0 −6 | 1.5306 | 60.43 | 2 | 70.9 | 0.8 | 33.3 | 6.0 |
| 1 −1 7 | 1.5272 | 60.58 | 2 | 149.8 | 3.5 | 46.1 | 11.4 |
| 1 1 −7 | 1.5250 | 60.68 | 2 | 67.7 | 0.7 | 31.0 | 5.1 |
| 3 −1 2 | 1.5182 | 60.98 | 2 | 125.6 | 2.4 | 42.3 | 9.5 |
| 3 1 3 | 1.4823 | 62.62 | 2 | 108.3 | 1.7 | 28.7 | 4.2 |
| 3 −2 0 | 1.4809 | 62.69 | 2 | 57.1 | 0.5 | 36.6 | 6.8 |
| 3 2 1 | 1.4787 | 62.79 | 2 | 81.0 | 0.9 | 47.5 | 11.5 |
| 0 5 0 | 1.4670 | 63.35 | 2 | 64.9 | 0.6 | 31.3 | 4.9 |
| 2 −4 0 | 1.4634 | 63.52 | 2 | 100.8 | 1.4 | 38.4 | 7.4 |
| 2 4 2 | 1.4545 | 63.96 | 2 | 109.4 | 1.6 | 29.9 | 4.4 |
| −2 4 2 | 1.4536 | 64.00 | 2 | 121.0 | 2.0 | 30.8 | 4.7 |
| 2 3 −4 | 1.4355 | 64.91 | 2 | 37.8 | 0.2 | 33.3 | 5.4 |
| 2 4 −1 | 1.4350 | 64.93 | 2 | 127.5 | 2.2 | 45.9 | 10.2 |
| 0 5 −1 | 1.4347 | 64.95 | 2 | 83.0 | 0.9 | 45.4 | 10.0 |
| 0 4 6 | 1.4345 | 64.96 | 2 | 97.1 | 1.2 | 60.4 | 17.7 |
| 3 0 4 | 1.4220 | 65.60 | 2 | 68.2 | 0.6 | 32.3 | 5.0 |
| 3 −2 2 | 1.4211 | 65.65 | 2 | 34.1 | 0.2 | 44.1 | 9.3 |
| 0 1 −8 | 1.4192 | 65.75 | 2 | 83.0 | 0.9 | 57.3 | 15.7 |
| 2 4 3 | 1.4187 | 65.77 | 2 | 129.4 | 2.2 | 36.1 | 6.2 |
| 0 5 −2 | 1.3851 | 67.58 | 2 | 98.4 | 1.2 | 56.8 | 14.8 |
| 1 4 6 | 1.3763 | 68.07 | 2 | 61.3 | 0.5 | 38.0 | 6.6 |
| 3 −2 3 | 1.3657 | 68.67 | 2 | 28.6 | 0.1 | 46.3 | 9.7 |
| −2 4 4 | 1.3653 | 68.69 | 2 | 80.7 | 0.8 | 37.6 | 6.3 |
| 3 3 1 | 1.3515 | 69.49 | 2 | 35.3 | 0.1 | 42.8 | 8.1 |
| 3 3 0 | 1.3496 | 69.61 | 2 | 101.4 | 1.2 | 37.9 | 6.3 |

### Limits

As a test, six supercells were drawn from the harmonic phonons' own distribution of displacements, with zero-point motion. This is the rms force that the harmonic constants miss in them, as a share of the whole, at the first of 100, 300 and 600 K where it passes 40%. The test's supercell is smaller than the phonons', and has harmonic constants of its own. A large share need not shift an element's mean frequency much.

| T (K) | All atoms of S5 | F | Ga | Sb |
| --- | --- | --- | --- | --- |
| 600 | 43% | 43% | 38% | 45% |

Texture, absorption, anomalous scattering and diffuse scattering are left out. With the force constants interpolated between the supercell's own wave vectors, S5 has imaginary modes down to 0.47i THz, which are left out of any sum that meets them. At q = (0, −1/6, 0) in the conventional cell's reciprocal axes, interpolation gives 0.47i THz, and a supercell that holds that wave vector gives 0.30 THz. So that mode is an artefact of the interpolation. False softness tends to overstate the atoms' thermal motion, and makes other values that hang on the lowest modes less sure. In S5 43% of the rms force at 600 K isn't harmonic, so its values at that temperature and above are rough. No separate long-range electric term is added to the phonons, so the splitting of longitudinal from transverse optical modes is missing at Γ and rough near it.

## Local structure and the atoms' vibrations of polymorph S5

The phonons here are calculated in the learned interatomic potential that was used for the structure search.

Total scattering and X-ray absorption fine structure see distances between atoms, blurred by vibration. Neighbours tend to move together, so the blur is less than their separate motions would give. For two atoms joined by the unit vector d, the mean square relative displacement is σ² = d·U₁·d + d·U₂·d − 2⟨(d·u₁)(d·u₂)⟩, where U is an atom's own mean square displacement and the last term is summed over all the phonons with their phases.

### Polymorph S5

The phonons are the learned potential's, from a supercell of 2548 atoms and a mesh of 12×8×6 wave vectors. Distances are those of its static structure, with no thermal expansion.

#### Near contacts

Each row is a set of contacts that symmetry makes equal, in the first shell of its two elements. Two elements are listed if their shortest distance is within 1.25 times the larger of their nearest-neighbour distances. A shell ends at the widest gap in their distances that begins within 1.35 times the shortest. σ² is in Å². The last column is the share of the two atoms' separate motion at 300 K that their moving together removes.

| Pair | Length (Å) | In the primitive cell | σ² at 20 K | σ² at 100 K | σ² at 200 K | σ² at 300 K | σ² at 450 K | σ² at 600 K | Correlation |
| --- | --- | --- | --- | --- | --- | --- | --- | --- | --- |
| Ga–F | 1.854 | 1 | 0.0024 | 0.0025 | 0.0028 | 0.0033 | 0.0042 | 0.0053 | 89% |
| Ga–F | 1.861 | 1 | 0.0024 | 0.0025 | 0.0027 | 0.0032 | 0.0042 | 0.0053 | 89% |
| Ga–F | 1.869 | 1 | 0.0025 | 0.0025 | 0.0029 | 0.0034 | 0.0044 | 0.0056 | 90% |
| Ga–F | 1.873 | 1 | 0.0025 | 0.0026 | 0.0029 | 0.0035 | 0.0046 | 0.0059 | 87% |
| Ga–F | 1.882 | 1 | 0.0026 | 0.0027 | 0.0030 | 0.0036 | 0.0048 | 0.0061 | 84% |
| Ga–F | 1.883 | 1 | 0.0026 | 0.0027 | 0.0032 | 0.0039 | 0.0051 | 0.0065 | 83% |
| Ga–F | 1.887 | 1 | 0.0026 | 0.0027 | 0.0031 | 0.0038 | 0.0050 | 0.0063 | 84% |
| Ga–F | 1.894 | 1 | 0.0025 | 0.0026 | 0.0029 | 0.0035 | 0.0046 | 0.0058 | 88% |
| Ga–F | 1.894 | 1 | 0.0027 | 0.0028 | 0.0032 | 0.0039 | 0.0051 | 0.0065 | 83% |
| Ga–F | 1.895 | 1 | 0.0026 | 0.0026 | 0.0030 | 0.0036 | 0.0047 | 0.0059 | 87% |
| Ga–F | 1.905 | 1 | 0.0027 | 0.0027 | 0.0031 | 0.0038 | 0.0050 | 0.0064 | 88% |
| Ga–F | 1.922 | 1 | 0.0028 | 0.0029 | 0.0033 | 0.0041 | 0.0055 | 0.0070 | 86% |
| Sb–F | 1.881 | 1 | 0.0016 | 0.0016 | 0.0017 | 0.0018 | 0.0022 | 0.0026 | 93% |
| Sb–F | 1.907 | 1 | 0.0018 | 0.0018 | 0.0018 | 0.0020 | 0.0025 | 0.0030 | 94% |
| Sb–F | 1.912 | 1 | 0.0018 | 0.0018 | 0.0019 | 0.0021 | 0.0025 | 0.0031 | 94% |
| Sb–F | 1.912 | 1 | 0.0018 | 0.0018 | 0.0019 | 0.0021 | 0.0026 | 0.0031 | 95% |
| Sb–F | 1.913 | 1 | 0.0018 | 0.0018 | 0.0019 | 0.0021 | 0.0025 | 0.0031 | 94% |
| Sb–F | 1.913 | 1 | 0.0018 | 0.0018 | 0.0019 | 0.0021 | 0.0026 | 0.0031 | 93% |
| Sb–F | 1.915 | 1 | 0.0018 | 0.0018 | 0.0019 | 0.0021 | 0.0026 | 0.0032 | 94% |
| Sb–F | 1.926 | 1 | 0.0018 | 0.0019 | 0.0020 | 0.0022 | 0.0027 | 0.0033 | 94% |
| Sb–F | 1.926 | 1 | 0.0018 | 0.0019 | 0.0020 | 0.0022 | 0.0027 | 0.0033 | 91% |
| Sb–F | 2.101 | 1 | 0.0034 | 0.0038 | 0.0051 | 0.0068 | 0.0096 | 0.0125 | 79% |
| Sb–F | 2.109 | 1 | 0.0032 | 0.0035 | 0.0045 | 0.0058 | 0.0081 | 0.0105 | 84% |
| Sb–F | 2.127 | 1 | 0.0030 | 0.0033 | 0.0042 | 0.0054 | 0.0075 | 0.0096 | 80% |
| Sb–F | 2.131 | 1 | 0.0031 | 0.0036 | 0.0048 | 0.0064 | 0.0090 | 0.0117 | 78% |
| Sb–F | 2.133 | 1 | 0.0030 | 0.0033 | 0.0044 | 0.0057 | 0.0080 | 0.0103 | 82% |
| Sb–F | 2.134 | 1 | 0.0031 | 0.0034 | 0.0044 | 0.0058 | 0.0080 | 0.0104 | 85% |
| Sb–F | 2.135 | 1 | 0.0034 | 0.0038 | 0.0051 | 0.0067 | 0.0094 | 0.0123 | 83% |
| Sb–F | 2.149 | 1 | 0.0031 | 0.0034 | 0.0046 | 0.0060 | 0.0083 | 0.0108 | 77% |
| Sb–F | 2.161 | 1 | 0.0031 | 0.0036 | 0.0049 | 0.0065 | 0.0091 | 0.0118 | 79% |
| Sb–F | 2.172 | 1 | 0.0033 | 0.0037 | 0.0049 | 0.0064 | 0.0090 | 0.0117 | 80% |
| Sb–F | 2.186 | 1 | 0.0032 | 0.0040 | 0.0058 | 0.0079 | 0.0112 | 0.0146 | 74% |
| Sb–F | 2.223 | 1 | 0.0045 | 0.0056 | 0.0083 | 0.0116 | 0.0167 | 0.0220 | 65% |

Where a shell is narrow, a measurement sees its thermal σ² and the static variance of its lengths added together. By kind, and split at any gap of over 0.2 Å, these are:

| Pair | Contacts in the primitive cell | Mean length (Å) | Static variance (Å²) | Thermal σ² at 20 K (Å²) | At 300 K | Range of lengths (Å) | Range of σ² at 300 K |
| --- | --- | --- | --- | --- | --- | --- | --- |
| Ga–F | 12 | 1.885 | 0.0003 | 0.0026 | 0.0036 | 1.854 to 1.922 | 0.0032 to 0.0041 |
| Sb–F | 21 | 2.046 | 0.0142 | 0.0026 | 0.0047 | 1.881 to 2.223 | 0.0018 to 0.0116 |

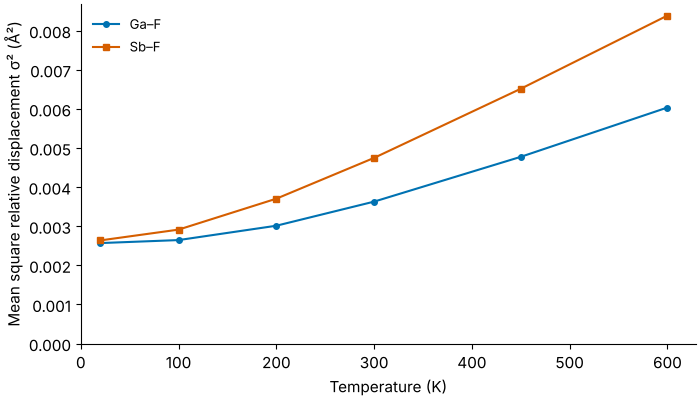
The mean σ² of each kind of near contact in S5. A stiff bond has a small value that rises slowly.

#### Pair distribution

Every pair within 13.5 Å adds a Gaussian of variance σ² at its distance. With ρᵢⱼ(r) the pairs of two elements per Å and per atom, each counted from both of its atoms, ρ the atoms per Å³ and w an element's weight, G(r) = Σ wᵢ·wⱼ·ρᵢⱼ(r)/(⟨w⟩²·r) − 4πr·ρ. Here ρ = 1/15.033. For X-rays w is taken as the atomic number, and for neutrons it is the natural element's scattering length in pymatgen's table. At 300 K, in 1/Å²:

| r (Å) | X-rays | neutrons |
| --- | --- | --- |
| 1.20 | −1.00 | −1.00 |
| 1.30 | −1.09 | −1.09 |
| 1.40 | −1.17 | −1.17 |
| 1.50 | −1.25 | −1.25 |
| 1.60 | −1.34 | −1.34 |
| 1.70 | −1.39 | −1.38 |
| 1.80 | −0.20 | 0.19 |
| 1.90 | 4.71 | 4.51 |
| 2.00 | 0.09 | −0.14 |
| 2.10 | 0.63 | −0.14 |
| 2.20 | 0.16 | −0.48 |
| 2.30 | −1.40 | −1.49 |
| 2.40 | −1.72 | −1.26 |
| 2.50 | −1.35 | 0.19 |
| 2.60 | −0.68 | 2.30 |
| 2.70 | −0.43 | 2.81 |
| 2.80 | −0.75 | 1.47 |
| 2.90 | −0.79 | 0.34 |
| 3.00 | −1.16 | −0.42 |
| 3.10 | −1.61 | −0.99 |
| 3.20 | −1.75 | −1.28 |
| 3.30 | −1.76 | −1.36 |
| 3.40 | −1.55 | −1.21 |
| 3.50 | −0.91 | −0.96 |
| 3.60 | −0.05 | −0.78 |
| 3.70 | 0.63 | −0.48 |
| 3.80 | 1.39 | −0.20 |
| 3.90 | 0.67 | −0.44 |
| 4.00 | −0.37 | −0.48 |
| 4.10 | −0.42 | −0.12 |
| 4.20 | 0.53 | 0.33 |
| 4.30 | 2.09 | 0.61 |
| 4.40 | 2.94 | 0.73 |
| 4.50 | 2.07 | 0.50 |
| 4.60 | 0.81 | 0.36 |
| 4.70 | 0.63 | 0.65 |
| 4.80 | 1.04 | 1.00 |
| 4.90 | 0.83 | 0.94 |
| 5.00 | 0.11 | 0.63 |
| 5.10 | −0.16 | 0.46 |
| 5.20 | 0.24 | 0.47 |
| 5.30 | 0.64 | 0.42 |
| 5.40 | 0.51 | 0.21 |
| 5.50 | 0.16 | 0.02 |
| 5.60 | −0.05 | −0.05 |
| 5.70 | −0.24 | −0.17 |
| 5.80 | −0.62 | −0.44 |
| 5.90 | −0.89 | −0.62 |
| 6.00 | −0.72 | −0.49 |
| 6.10 | −0.24 | −0.21 |
| 6.20 | 0.15 | −0.05 |
| 6.30 | 0.10 | −0.09 |
| 6.40 | −0.28 | −0.27 |
| 6.50 | −0.57 | −0.39 |
| 6.60 | −0.70 | −0.37 |
| 6.70 | −0.67 | −0.21 |
| 6.80 | −0.32 | −0.01 |
| 6.90 | 0.03 | 0.07 |
| 7.00 | −0.06 | 0.01 |
| 7.10 | −0.43 | −0.05 |
| 7.20 | −0.55 | 0.04 |
| 7.30 | −0.28 | 0.27 |
| 7.40 | −0.23 | 0.35 |
| 7.50 | −0.80 | 0.09 |
| 7.60 | −1.39 | −0.27 |
| 7.70 | −1.51 | −0.51 |
| 7.80 | −1.27 | −0.60 |
| 7.90 | −0.81 | −0.56 |
| 8.00 | −0.16 | −0.45 |

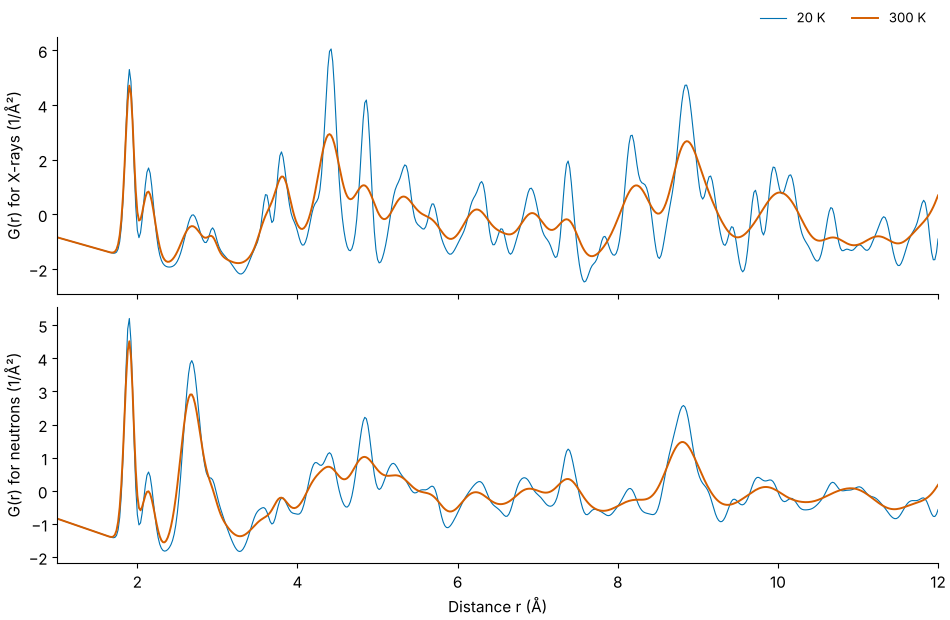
The reduced pair distribution function of S5 at 20 and 300 K, weighted for X-rays and for neutrons. The peaks' widths come from harmonic vibration alone, with no instrument's blur.

#### Kinetic energies and isotopes

An atom's kinetic energy K is half of its share of every mode's energy, and its mean force constant is its mass times its mean square angular frequency. K exceeds the classical 3kT/2 by an amount that, when hot, goes as the force constant over the mass, so among one element's sites the stiffest draws the heavy isotopes most. Modes too soft to count elsewhere are given their classical energy here. For a nominal isotope one unit heavier than the element's mean mass m, whether or not it has one, ln β = (K/kT − 3/2)/(m + 1), to first order in the mass. For the first site below at 300 K that is (45.393/25.852 − 1.5)/(19.00 + 1) = 12.80×10⁻³. Between two phases at equilibrium the difference of their 1000 ln β is the vibrational part of the fractionation, per thousand. In the heaviest elements the nucleus's size matters more.

| Element | Atoms | Nearest neighbour (Å) | K at 20 K (meV) | K at 300 K | K at 600 K | Force constant (N/m) | 1000 ln β at 300 K | At 600 K |
| --- | --- | --- | --- | --- | --- | --- | --- | --- |
| F | 1 | 2.109 | 25.881 | 45.393 | 80.995 | 105 | 12.80 | 3.33 |
| F | 1 | 1.926 | 27.337 | 47.101 | 82.007 | 137 | 16.10 | 4.30 |
| F | 1 | 2.101 | 23.969 | 44.460 | 80.498 | 90 | 10.99 | 2.85 |
| F | 1 | 1.913 | 28.215 | 47.553 | 82.263 | 146 | 16.97 | 4.55 |
| F | 1 | 1.869 | 27.505 | 46.538 | 81.655 | 126 | 15.01 | 3.96 |
| F | 1 | 1.905 | 32.008 | 48.415 | 82.640 | 156 | 18.64 | 4.92 |
| F | 1 | 1.894 | 32.994 | 49.111 | 83.032 | 168 | 19.99 | 5.30 |
| F | 1 | 1.913 | 27.105 | 47.107 | 82.029 | 138 | 16.11 | 4.33 |
| F | 1 | 1.926 | 27.773 | 47.295 | 82.112 | 141 | 16.47 | 4.41 |
| F | 1 | 1.873 | 27.979 | 46.616 | 81.686 | 127 | 15.16 | 3.99 |
| F | 1 | 1.912 | 27.527 | 47.345 | 82.160 | 143 | 16.57 | 4.45 |
| F | 1 | 1.915 | 27.534 | 47.194 | 82.065 | 139 | 16.28 | 4.36 |
| F | 1 | 1.861 | 28.347 | 46.925 | 81.859 | 132 | 15.76 | 4.16 |
| F | 1 | 1.854 | 26.748 | 46.380 | 81.585 | 124 | 14.70 | 3.90 |
| F | 1 | 1.887 | 28.289 | 46.793 | 81.772 | 129 | 15.50 | 4.08 |
| F | 1 | 1.881 | 30.527 | 48.883 | 83.040 | 170 | 19.54 | 5.30 |
| F | 1 | 1.882 | 27.165 | 46.361 | 81.550 | 123 | 14.67 | 3.86 |
| F | 1 | 1.894 | 28.341 | 46.780 | 81.764 | 129 | 15.48 | 4.07 |
| F | 1 | 1.907 | 27.646 | 47.410 | 82.199 | 144 | 16.70 | 4.49 |
| F | 1 | 1.883 | 26.677 | 46.148 | 81.441 | 119 | 14.25 | 3.76 |
| F | 1 | 1.912 | 27.612 | 47.278 | 82.116 | 141 | 16.44 | 4.41 |
| Ga | 1 | 1.854 | 24.474 | 45.275 | 80.968 | 384 | 3.55 | 0.93 |
| Ga | 1 | 1.869 | 24.249 | 45.113 | 80.876 | 373 | 3.47 | 0.91 |
| Sb | 1 | 1.912 | 14.885 | 42.190 | 79.370 | 358 | 1.08 | 0.29 |
| Sb | 1 | 1.913 | 14.455 | 42.054 | 79.298 | 344 | 1.03 | 0.27 |
| Sb | 1 | 1.907 | 14.594 | 42.157 | 79.352 | 355 | 1.06 | 0.28 |
| Sb | 1 | 1.912 | 14.782 | 42.100 | 79.319 | 348 | 1.05 | 0.28 |
| Sb | 1 | 1.881 | 15.088 | 41.939 | 79.227 | 329 | 1.00 | 0.26 |

### Limits

As a test, six supercells were drawn from the harmonic phonons' own distribution of displacements, with zero-point motion. This is the rms force that the harmonic constants miss in them, as a share of the whole, at the first of 100, 300 and 600 K where it passes 40%. The test's supercell is smaller than the phonons', and has harmonic constants of its own. A large share need not shift an element's mean frequency much.

| T (K) | All atoms of S5 | F | Ga | Sb |
| --- | --- | --- | --- | --- |
| 600 | 43% | 43% | 38% | 45% |

The motion is harmonic, so the peaks are symmetric. These values have no error bar of their own. With the force constants interpolated between the supercell's own wave vectors, S5 has imaginary modes down to 0.47i THz, which are left out of any sum that meets them. At q = (0, −1/6, 0) in the conventional cell's reciprocal axes, interpolation gives 0.47i THz, and a supercell that holds that wave vector gives 0.30 THz. So that mode is an artefact of the interpolation. False softness tends to overstate the atoms' thermal motion, and makes other values that hang on the lowest modes less sure. In S5 43% of the rms force at 600 K isn't harmonic, so its values at that temperature and above are rough. No separate long-range electric term is added to the phonons, so the splitting of longitudinal from transverse optical modes is missing at Γ and rough near it.

## Optical properties of Ga2Sb5F21 in polymorph S5

It is one ordered structure, in space group P1.

#### Set-up

The cell has 28 atoms, and these vectors in Å, which fix the axes x, y and z and all fractional coordinates: a₁ = (4.7781, -0.0437, -0.0135); a₂ = (-0.0082, 7.3513, -0.0329); a₃ = (0.0188, 1.4637, 11.7070). The ground state is that of r²SCAN+rVV10 in VASP, at 600 eV on a 5×3×2 mesh, with 248 valence electrons.

```
       N       E                     dE             d eps       ncg     rms          rms(c)
DAV:   1    -0.280226677462E+03   -0.28023E+03   -0.61649E+00  9170   0.311E+01    0.279E+00
DAV:   2    -0.280143227001E+03    0.83450E-01   -0.89435E-01  9290   0.150E+01    0.124E+00
DAV:   3    -0.280150783372E+03   -0.75564E-02   -0.26719E-01  9440   0.625E+00    0.104E+00
DAV:   4    -0.280153970435E+03   -0.31871E-02   -0.47789E-02  9400   0.197E+00    0.116E+00
DAV:   5    -0.280155412879E+03   -0.14424E-02   -0.13345E-02  9440   0.897E-01    0.168E+00
DAV:   6    -0.280155326498E+03    0.86381E-04   -0.17356E-02  9250   0.162E+00    0.840E-01
DAV:   7    -0.280155561463E+03   -0.23497E-03   -0.72905E-03  9600   0.661E-01    0.789E-01
DAV:   8    -0.280155681816E+03   -0.12035E-03   -0.29399E-03  8560   0.325E-01    0.828E-01
DAV:   9    -0.280155625264E+03    0.56551E-04   -0.15797E-03  8260   0.229E-01    0.738E-01
DAV:  10    -0.280155199315E+03    0.42595E-03   -0.12619E-03  8620   0.302E-01    0.469E-01
DAV:  11    -0.280154758001E+03    0.44131E-03   -0.93854E-04  8180   0.270E-01    0.232E-01
DAV:  12    -0.280154727585E+03    0.30416E-04   -0.61620E-04  8440   0.143E-01    0.252E-01
DAV:  13    -0.280154707045E+03    0.20540E-04   -0.28964E-04  6680   0.812E-02    0.273E-01
DAV:  14    -0.280154747721E+03   -0.40676E-04   -0.13746E-04  5980   0.722E-02    0.327E-01
DAV:  15    -0.280154583336E+03    0.16438E-03   -0.11259E-04  5350   0.954E-02    0.254E-01
DAV:  16    -0.280154229434E+03    0.35390E-03   -0.13250E-04  5440   0.117E-01    0.653E-02
DAV:  17    -0.280154174268E+03    0.55166E-04   -0.76828E-05  5160   0.731E-02    0.515E-02
DAV:  18    -0.280154177910E+03   -0.36417E-05   -0.41687E-05  4710   0.567E-02
   1 F= -.28015418E+03 E0= -.28015418E+03  d E =-.644472E-25
```

Its density was then held while many empty bands were found on other meshes. ε₂ is the sum of the squared dipoles of all the vertical transitions at each energy, integrated by tetrahedra, and ε₁ follows from it by the Kramers–Kronig relation. This treats electrons and holes as independent, so it has no excitons, no local fields and no transitions that need a phonon. These are the optical run's main settings.

```
ENCUT = 600
NBANDS = 251
ISMEAR = -5
SIGMA = 0.03
METAGGA = R2SCAN
LUSE_VDW = True
BPARAM = 11.95
CPARAM = 0.0093
ICHARG = 11
LOPTICS = True
OMEGAMAX = 120
NEDOS = 12001
CSHIFT = 1e-06
```

#### Convergence

On the 4×3×1 mesh VASP's real part begins with the static tensor:

```
  frequency dependent      REAL DIELECTRIC FUNCTION (independent particle, no local field effects) density-density
     E(ev)        X           Y           Z          XY          YZ          ZX
    0.000000    2.544930    2.735337    2.730899   -0.008364   -0.023438   -0.014980
```

On the 5×4×2 mesh VASP's real part begins with the static tensor:

```
  frequency dependent      REAL DIELECTRIC FUNCTION (independent particle, no local field effects) density-density
     E(ev)        X           Y           Z          XY          YZ          ZX
    0.000000    2.536820    2.734406    2.715857   -0.010094   -0.022134   -0.013714
```

| Mesh | Distinct points | Bands | Complete to (eV) | Least direct gap (eV) | ε₁(0) along x | Along y | Along z | Mean |
| --- | --- | --- | --- | --- | --- | --- | --- | --- |
| 4×3×1 | 7 | 260 | 29.28 | 5.413 | 2.545 | 2.735 | 2.731 | 2.670 |
| 5×4×2 | 22 | 260 | 29.08 | 5.340 | 2.537 | 2.734 | 2.716 | 2.662 |

A run is complete up to its top band's lowest level, measured from the valence top. VASP rounds the number of bands up to suit its processors, so two meshes can have unlike numbers. The finer mesh is the one used from here on. As a check, the static limit was also summed directly from the dipoles at the mesh's points, as ε = 1 + (8π e²/V) Σ w r²/ΔE, where r² is the squared dipole as a mean over x, y and z, with e² = 14.400 eV Å, V = 411.44 Å³ and w each point's weight with its spins. That gives 2.663, against 2.662 from VASP. Up to 27 eV, where both runs are complete, this sum is 2.595 on the coarser mesh and 2.592 on the finer. The table shows how this sum and the oscillator strengths build up with the transitions' energy.

| Up to (eV) | ε₁(0) so far | Electrons' worth of strength |
| --- | --- | --- |
| 6 | 1.090 | 0.90 |
| 7 | 1.411 | 4.92 |
| 8 | 1.619 | 8.40 |
| 9 | 1.815 | 12.62 |
| 10 | 1.948 | 16.19 |
| 11 | 2.047 | 19.40 |
| 12 | 2.108 | 21.81 |
| 13 | 2.150 | 23.78 |
| 14 | 2.190 | 25.94 |
| 16 | 2.281 | 32.09 |
| 18 | 2.369 | 39.68 |
| 20 | 2.446 | 47.89 |
| 22 | 2.505 | 55.73 |
| 24 | 2.548 | 62.45 |
| 26 | 2.579 | 68.22 |
| 28 | 2.604 | 73.51 |
| 30 | 2.620 | 77.64 |
| all | 2.663 | 100.87 |

A complete set of bands would give about the cell's 248 electrons, so 147 are missing, all in transitions above 29.08 eV. One electron's strength at the energy ΔE adds (4π e² ħ²/mV)/ΔE² = 3.35 eV²/ΔE² to the static permittivity. So the permittivity here is too low, by at most 147 × 3.35/29.08² = 0.58, and by less as far as those transitions lie higher.

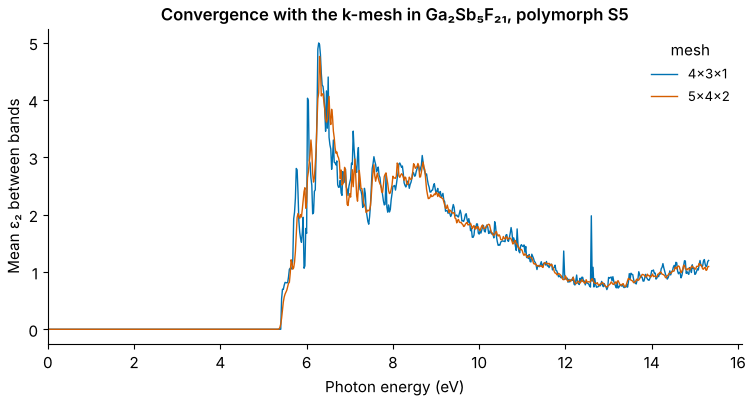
The mean ε₂ of transitions between bands on each k-mesh, as calculated, with no shift and no further smoothing.

#### The gap

The band edges were sought on the finer mesh and in a further run at the held density, at Γ and at the band edges' own points. These are VASP's levels in eV round the gap, where the edges and the least direct gap lie.

```
 k-point     2 :      -0.5000    0.0000    0.5000
  band No.  band energies     occupation
    123      -0.0733      2.00000
    124       0.1032      2.00000
    125       5.6795      0.00000
    126       6.1285      0.00000
 k-point     3 :       0.0000    0.5000    0.0000
  band No.  band energies     occupation
    123      -0.1757      2.00000
    124      -0.0493      2.00000
    125       5.3164      0.00000
    126       5.9143      0.00000
 k-point     1 :       0.0000    0.0000    0.5000
  band No.  band energies     occupation
    123      -0.1611      2.00000
    124      -0.0008      2.00000
    125       5.3388      0.00000
    126       5.7556      0.00000
```

So r²SCAN+rVV10 has the valence top at (-0.5, 0, 0.5) and the conduction bottom at (0, 0.5, 0), and its gap is 5.3164 − 0.1032 = 5.213 eV. The least direct gap is 5.340 eV, at (0, 0, 0.5).

A semilocal functional tends to make gaps too narrow, so the levels were calculated again in the hybrid HSE06. A gap needs fewer k-points than a spectrum does. It was run at 500 eV on a 3×2×1 mesh, with the band edges' own points added at no weight where the mesh lacks them. r²SCAN was run first with the same settings and no rVV10, to give the starting orbitals and a gap to compare with.

```
 k-point     5 :      -0.5000    0.0000    0.5000
  band No.  band energies     occupation
    123      -0.0647      2.00000
    124       0.1095      2.00000
    125       5.7193      0.00000
    126       6.1699      0.00000
 k-point     3 :       0.0000    0.5000    0.0000
  band No.  band energies     occupation
    123      -0.1675      2.00000
    124      -0.0420      2.00000
    125       5.3590      0.00000
    126       5.9590      0.00000
```

Its gap is 5.3590 − 0.1095 = 5.250 eV, and its least direct gap among these few points 5.401 eV. The hybrid then took these settings and cycles.

```
ENCUT = 500
NBANDS = 144
GGA = PE
LHFCALC = True
HFSCREEN = 0.20787
PRECFOCK = Fast
```

```
       N       E                     dE             d eps       ncg     rms          rms(c)
DAV:   1    -0.168824469536E+03   -0.16882E+03   -0.36100E+00  2688   0.145E+01    0.116E+00
DAV:   2    -0.168879113660E+03   -0.54644E-01   -0.39969E-01  2808   0.649E+00    0.142E+00
DAV:   3    -0.168882433761E+03   -0.33201E-02   -0.29509E-02  2640   0.135E+00    0.133E+00
DAV:   4    -0.168882556892E+03   -0.12313E-03   -0.30464E-03  1440   0.479E-01    0.109E+00
DAV:   5    -0.168882642926E+03   -0.86035E-04   -0.10713E-03  1296   0.437E-01    0.857E-01
DAV:   6    -0.168882744738E+03   -0.10181E-03   -0.51597E-04  1116   0.369E-01    0.646E-01
DAV:   7    -0.168882854298E+03   -0.10956E-03   -0.55914E-04  1008   0.464E-01
   1 F= -.16888285E+03 E0= -.16888285E+03  d E =-.414525E-30
```

These are its levels at every point that was run.

```
 k-point     1 :       0.0000    0.0000    0.0000
  band No.  band energies     occupation
    123      -0.7100      2.00000
    124      -0.6187      2.00000
    125       5.7123      0.00000
    126       5.9382      0.00000
 k-point     2 :       0.3333    0.0000    0.0000
  band No.  band energies     occupation
    123      -0.6150      2.00000
    124      -0.5657      2.00000
    125       5.9940      0.00000
    126       6.3958      0.00000
 k-point     3 :       0.0000    0.5000    0.0000
  band No.  band energies     occupation
    123      -0.7744      2.00000
    124      -0.6414      2.00000
    125       5.6906      0.00000
    126       6.2987      0.00000
 k-point     4 :       0.3333    0.5000    0.0000
  band No.  band energies     occupation
    123      -0.6022      2.00000
    124      -0.5804      2.00000
    125       6.1610      0.00000
    126       6.2847      0.00000
 k-point     5 :      -0.5000    0.0000    0.5000
  band No.  band energies     occupation
    123      -0.6329      2.00000
    124      -0.4544      2.00000
    125       6.0644      0.00000
    126       6.5182      0.00000
```

The valence top lies at (-0.5, 0, 0.5) and the conduction bottom at (0, 0.5, 0), so the gap is 5.6906 − (-0.4544) = 6.145 eV. Among these points the least direct gap is 6.331 eV, at Γ. At the same settings the hybrid thus changes the gap by +0.895 eV. Those settings, with no rVV10, a lower cutoff and fewer points, take the gap from r²SCAN+rVV10's 5.213 to 5.250 eV, which no error bar here covers. Against the gap of the spectrum's own bands, HSE06's lies 6.1450 − 5.2132 = 0.9318 eV higher. Moving all their empty levels up by that puts their least direct gap at 5.340 + 0.932 = 6.27 eV.

For an error bar both were run again on a 2×2×1 mesh. First r²SCAN, then HSE06:

```
 k-point     5 :      -0.5000    0.0000    0.5000
  band No.  band energies     occupation
    123      -0.0636      2.00000
    124       0.1098      2.00000
    125       5.7190      0.00000
    126       6.1709      0.00000
 k-point     3 :       0.0000    0.5000    0.0000
  band No.  band energies     occupation
    123      -0.1665      2.00000
    124      -0.0424      2.00000
    125       5.3589      0.00000
    126       5.9601      0.00000
```

```
 k-point     5 :      -0.5000    0.0000    0.5000
  band No.  band energies     occupation
    123      -0.6407      2.00000
    124      -0.4622      2.00000
    125       6.0674      0.00000
    126       6.5197      0.00000
 k-point     3 :       0.0000    0.5000    0.0000
  band No.  band energies     occupation
    123      -0.7736      2.00000
    124      -0.6411      2.00000
    125       5.6916      0.00000
    126       6.3002      0.00000
```

Here the gaps are 5.3589 − 0.1098 = 5.249 eV and 5.6916 − (-0.4622) = 6.154 eV, so the hybrid's change is +0.905 eV. HSE06's gaps on the two meshes differ by |6.1450 − 6.1538| = 0.0088 eV.

Heavy atoms' orbitals make up part of the band edges, so r²SCAN was also run with spinors and spin–orbit coupling, self-consistently on a 3×2×1 mesh with the band edges' own points added. These are the edges without the coupling, and then with it, where each level holds one electron.

```
 k-point     5 :      -0.5000    0.0000    0.5000
  band No.  band energies     occupation
    123      -0.0650      2.00000
    124       0.1099      2.00000
    125       5.7198      0.00000
    126       6.1696      0.00000
 k-point     3 :       0.0000    0.5000    0.0000
  band No.  band energies     occupation
    123      -0.1675      2.00000
    124      -0.0411      2.00000
    125       5.3595      0.00000
    126       5.9585      0.00000
```

```
 k-point     7 :      -0.5000    0.0000    0.5000
  band No.  band energies     occupation
    245      -0.0695      1.00000
    246      -0.0695      1.00000
    247       0.1065      1.00000
    248       0.1065      1.00000
    249       5.6730      0.00000
    250       5.6730      0.00000
    251       6.0659      0.00000
    252       6.0659      0.00000
 k-point     4 :       0.0000    0.5000    0.0000
  band No.  band energies     occupation
    245      -0.1706      1.00000
    246      -0.1706      1.00000
    247      -0.0433      1.00000
    248      -0.0433      1.00000
    249       5.3172      0.00000
    250       5.3172      0.00000
    251       5.8041      0.00000
    252       5.8041      0.00000
```

The gap goes from 5.3595 − 0.1099 = 5.250 eV to 5.3172 − 0.1065 = 5.211 eV, a change of -0.039 eV. Added to HSE06's gap, that gives 6.11 eV. The spectrum below leaves the coupling out.

#### Which transitions are allowed

A transition's oscillator strength along an axis is f = ΔE |r|² / (ħ²/2m), with r the dipole between its two states, read from VASP's file WAVEDER. It is added up over degenerate levels, for one spin. ħ²/2m is 3.810 eV Å². Here and below, physical constants are CODATA's. V1 is the highest filled band and C1 the lowest empty one. Here a transition counts as allowed if f reaches 0.05 along some axis, as forbidden if it stays under 0.001, and as weak in between. These are the lowest at the points of the further run, among those from at most the 11 highest filled bands to at most the 7 lowest empty ones, with r²SCAN+rVV10's own energies.

At (0, 0, 0.5):

| ΔE (eV) | From | To | r² along x, y, z (Å²) | f along x | f along y | f along z | Kind |
| --- | --- | --- | --- | --- | --- | --- | --- |
| 5.340 | V1 (F p 56%, Sb s 27% and Sb p 16%) | C1 (Sb p 63% and F p 21%) | 0.0001, 0.0153, 0.1433 | 0.0002 | 0.0215 | 0.2009 | allowed |
| 5.500 | V2 (F p 54%, Sb s 28% and Sb p 16%) | C1 (Sb p 63% and F p 21%) | 0.0004, 0.0003, 0.2050 | 0.0006 | 0.0004 | 0.2959 | allowed |
| 5.726 | V3 (F p 53%, Sb s 27% and Sb p 19%) | C1 (Sb p 63% and F p 21%) | 0.0009, 0.4205, 0.0066 | 0.0014 | 0.6319 | 0.0100 | allowed |
| 5.756 | V1 (F p 56%, Sb s 27% and Sb p 16%) | C2 (Sb p 54%, F p 21% and Ga s 12%) | 0.0010, 0.1351, 0.0858 | 0.0015 | 0.2041 | 0.1297 | allowed |
| 5.819 | V1 (F p 56%, Sb s 27% and Sb p 16%) | C3 (Sb p 55%, F p 19% and Ga s 13%) | 0.0008, 0.0193, 0.0695 | 0.0012 | 0.0295 | 0.1061 | allowed |
| 5.917 | V2 (F p 54%, Sb s 28% and Sb p 16%) | C2 (Sb p 54%, F p 21% and Ga s 12%) | 0.0002, 0.0181, 0.0791 | 0.0003 | 0.0280 | 0.1229 | allowed |
| 5.979 | V2 (F p 54%, Sb s 28% and Sb p 16%) | C3 (Sb p 55%, F p 19% and Ga s 13%) | 0.0074, 0.2283, 0.0694 | 0.0116 | 0.3583 | 0.1089 | allowed |
| 6.057 | V4 (F p 64%, Sb s 22% and Sb p 10%) | C1 (Sb p 63% and F p 21%) | 0.0065, 0.0025, 0.1260 | 0.0103 | 0.0040 | 0.2004 | allowed |
| 6.143 | V3 (F p 53%, Sb s 27% and Sb p 19%) | C2 (Sb p 54%, F p 21% and Ga s 12%) | 0.0000, 0.3936, 0.0000 | 0.0001 | 0.6346 | 0.0001 | allowed |
| 6.205 | V3 (F p 53%, Sb s 27% and Sb p 19%) | C3 (Sb p 55%, F p 19% and Ga s 13%) | 0.0004, 0.0081, 0.0024 | 0.0007 | 0.0131 | 0.0040 | weak |
| 6.208 | V1 (F p 56%, Sb s 27% and Sb p 16%) | C4 (Ga s 41%, Sb p 25% and F p 21%) | 0.0010, 0.1158, 0.0025 | 0.0017 | 0.1887 | 0.0040 | allowed |
| 6.369 | V2 (F p 54%, Sb s 28% and Sb p 16%) | C4 (Ga s 41%, Sb p 25% and F p 21%) | 0.0073, 0.1873, 0.0414 | 0.0121 | 0.3131 | 0.0692 | allowed |

At (-0.5, 0, 0.5):

| ΔE (eV) | From | To | r² along x, y, z (Å²) | f along x | f along y | f along z | Kind |
| --- | --- | --- | --- | --- | --- | --- | --- |
| 5.576 | V1 (F p 56%, Sb s 27% and Sb p 14%) | C1 (Ga s 37%, Sb p 31% and F p 18%) | 0.0840, 0.0065, 0.0722 | 0.1229 | 0.0095 | 0.1057 | allowed |
| 5.753 | V2 (F p 57%, Sb s 26% and Sb p 15%) | C1 (Ga s 37%, Sb p 31% and F p 18%) | 0.0006, 0.0019, 0.0025 | 0.0009 | 0.0028 | 0.0037 | weak |
| 5.853 | V3 (F p 57%, Sb s 28% and Sb p 13%) | C1 (Ga s 37%, Sb p 31% and F p 18%) | 0.4037, 0.0056, 0.0042 | 0.6202 | 0.0086 | 0.0064 | allowed |
| 6.025 | V1 (F p 56%, Sb s 27% and Sb p 14%) | C2 (Sb p 60% and F p 22%) | 0.0007, 0.0000, 0.0521 | 0.0010 | 0.0000 | 0.0823 | allowed |
| 6.100 | V1 (F p 56%, Sb s 27% and Sb p 14%) | C3 (Sb p 63% and F p 24%) | 0.0000, 0.0828, 0.1908 | 0.0000 | 0.1325 | 0.3054 | allowed |
| 6.128 | V4 (F p 59%, Sb s 26% and Sb p 13%) | C1 (Ga s 37%, Sb p 31% and F p 18%) | 0.0661, 0.0092, 0.1348 | 0.1062 | 0.0148 | 0.2169 | allowed |
| 6.183 | V5 (F p 57%, Sb s 26% and Sb p 14%) | C1 (Ga s 37%, Sb p 31% and F p 18%) | 0.0113, 0.0107, 0.0091 | 0.0183 | 0.0174 | 0.0147 | weak |
| 6.202 | V2 (F p 57%, Sb s 26% and Sb p 15%) | C2 (Sb p 60% and F p 22%) | 0.0089, 0.0340, 0.2263 | 0.0146 | 0.0554 | 0.3684 | allowed |
| 6.276 | V2 (F p 57%, Sb s 26% and Sb p 15%) | C3 (Sb p 63% and F p 24%) | 0.0486, 0.0228, 0.1188 | 0.0800 | 0.0376 | 0.1957 | allowed |
| 6.302 | V3 (F p 57%, Sb s 28% and Sb p 13%) | C2 (Sb p 60% and F p 22%) | 0.0290, 0.0181, 0.0249 | 0.0480 | 0.0300 | 0.0412 | weak |
| 6.319 | V1 (F p 56%, Sb s 27% and Sb p 14%) | C4 (Sb p 59% and F p 25%) | 0.0208, 0.0063, 0.0120 | 0.0344 | 0.0104 | 0.0199 | weak |
| 6.377 | V3 (F p 57%, Sb s 28% and Sb p 13%) | C3 (Sb p 63% and F p 24%) | 0.0006, 0.0013, 0.0345 | 0.0009 | 0.0022 | 0.0578 | allowed |

At (0, 0.5, 0):

| ΔE (eV) | From | To | r² along x, y, z (Å²) | f along x | f along y | f along z | Kind |
| --- | --- | --- | --- | --- | --- | --- | --- |
| 5.366 | V1 (F p 59%, Sb s 26% and Sb p 12%) | C1 (Ga s 35%, Sb p 34%, F p 18% and F s 11%) | 0.0053, 0.3010, 0.2579 | 0.0075 | 0.4240 | 0.3632 | allowed |
| 5.492 | V2 (F p 60%, Sb s 24% and Sb p 13%) | C1 (Ga s 35%, Sb p 34%, F p 18% and F s 11%) | 0.0013, 0.0047, 0.0702 | 0.0018 | 0.0068 | 0.1012 | allowed |
| 5.581 | V3 (F p 60%, Sb s 24% and Sb p 14%) | C1 (Ga s 35%, Sb p 34%, F p 18% and F s 11%) | 0.0067, 0.0617, 0.1559 | 0.0099 | 0.0904 | 0.2284 | allowed |
| 5.964 | V1 (F p 59%, Sb s 26% and Sb p 12%) | C2 (Sb p 63% and F p 20%) | 0.0027, 0.0014, 0.0000 | 0.0042 | 0.0022 | 0.0000 | weak |
| 5.986 | V4 (F p 65%, Sb s 21% and Sb p 12%) | C1 (Ga s 35%, Sb p 34%, F p 18% and F s 11%) | 0.0009, 0.0005, 0.0157 | 0.0013 | 0.0008 | 0.0247 | weak |
| 5.999 | V1 (F p 59%, Sb s 26% and Sb p 12%) | C3 (Sb p 67% and F p 19%) | 0.0013, 0.0868, 0.0726 | 0.0021 | 0.1367 | 0.1143 | allowed |
| 6.072 | V5 (F p 66%, Sb s 21% and Sb p 11%) | C1 (Ga s 35%, Sb p 34%, F p 18% and F s 11%) | 0.0007, 0.1662, 0.0000 | 0.0012 | 0.2649 | 0.0001 | allowed |
| 6.090 | V2 (F p 60%, Sb s 24% and Sb p 13%) | C2 (Sb p 63% and F p 20%) | 0.0063, 0.0478, 0.0003 | 0.0101 | 0.0764 | 0.0005 | allowed |
| 6.126 | V2 (F p 60%, Sb s 24% and Sb p 13%) | C3 (Sb p 67% and F p 19%) | 0.0014, 0.0444, 0.0070 | 0.0022 | 0.0713 | 0.0112 | allowed |
| 6.143 | V1 (F p 59%, Sb s 26% and Sb p 12%) | C4 (Sb p 65% and F p 20%) | 0.0004, 0.0217, 0.0331 | 0.0006 | 0.0350 | 0.0533 | allowed |
| 6.179 | V3 (F p 60%, Sb s 24% and Sb p 14%) | C2 (Sb p 63% and F p 20%) | 0.0116, 0.0189, 0.1666 | 0.0187 | 0.0307 | 0.2703 | allowed |
| 6.192 | V1 (F p 59%, Sb s 26% and Sb p 12%) | C5 (Sb p 62% and F p 21%) | 0.0015, 0.0074, 0.0895 | 0.0025 | 0.0121 | 0.1454 | allowed |

At Γ:

| ΔE (eV) | From | To | r² along x, y, z (Å²) | f along x | f along y | f along z | Kind |
| --- | --- | --- | --- | --- | --- | --- | --- |
| 5.420 | V1 (F p 53%, Sb s 27% and Sb p 19%) | C1 (Sb p 58% and F p 20%) | 0.0005, 0.0494, 0.0000 | 0.0007 | 0.0702 | 0.0000 | allowed |
| 5.459 | V2 (F p 58%, Sb s 26% and Sb p 13%) | C1 (Sb p 58% and F p 20%) | 0.0032, 0.0035, 0.0021 | 0.0046 | 0.0051 | 0.0031 | weak |
| 5.679 | V1 (F p 53%, Sb s 27% and Sb p 19%) | C2 (Sb p 51%, F p 20% and Ga s 15%) | 0.0000, 0.0985, 0.0303 | 0.0001 | 0.1469 | 0.0452 | allowed |
| 5.718 | V2 (F p 58%, Sb s 26% and Sb p 13%) | C2 (Sb p 51%, F p 20% and Ga s 15%) | 0.0003, 0.0744, 0.1287 | 0.0005 | 0.1116 | 0.1931 | allowed |
| 5.755 | V3 (F p 54%, Sb s 27% and Sb p 18%) | C1 (Sb p 58% and F p 20%) | 0.0025, 0.2064, 0.0606 | 0.0037 | 0.3117 | 0.0915 | allowed |
| 5.866 | V4 (F p 61%, Sb s 24% and Sb p 12%) | C1 (Sb p 58% and F p 20%) | 0.0051, 0.0131, 0.4895 | 0.0079 | 0.0202 | 0.7538 | allowed |
| 5.929 | V1 (F p 53%, Sb s 27% and Sb p 19%) | C3 (Sb p 53%, F p 21% and Ga s 14%) | 0.0021, 0.2046, 0.0086 | 0.0032 | 0.3183 | 0.0133 | allowed |
| 5.968 | V2 (F p 58%, Sb s 26% and Sb p 13%) | C3 (Sb p 53%, F p 21% and Ga s 14%) | 0.0030, 0.0485, 0.1255 | 0.0048 | 0.0760 | 0.1966 | allowed |
| 6.013 | V3 (F p 54%, Sb s 27% and Sb p 18%) | C2 (Sb p 51%, F p 20% and Ga s 15%) | 0.0003, 0.4435, 0.0465 | 0.0004 | 0.6999 | 0.0735 | allowed |
| 6.125 | V4 (F p 61%, Sb s 24% and Sb p 12%) | C2 (Sb p 51%, F p 20% and Ga s 15%) | 0.0000, 0.0583, 0.0638 | 0.0001 | 0.0938 | 0.1026 | allowed |
| 6.263 | V3 (F p 54%, Sb s 27% and Sb p 18%) | C3 (Sb p 53%, F p 21% and Ga s 14%) | 0.0016, 0.0483, 0.0009 | 0.0026 | 0.0794 | 0.0014 | allowed |
| 6.278 | V1 (F p 53%, Sb s 27% and Sb p 19%) | C4 (Sb p 51%, F p 23% and Ga s 15%) | 0.0032, 0.1248, 0.1495 | 0.0052 | 0.2056 | 0.2462 | allowed |

The lowest transition, at (0, 0, 0.5), goes from F p 56%, Sb s 27% and Sb p 16% to Sb p 63% and F p 21%. It is allowed, with f = 0.201 along z.

#### The spectrum

These are rows of VASP's imaginary part, every 0.1 eV and then every 0.5, on the 5×4×2 mesh, from just under the gap, before any shift.

```
  frequency dependent IMAGINARY DIELECTRIC FUNCTION (independent particle, no local field effects) density-density
     E(ev)      X         Y         Z        XY        YZ        ZX
    5.100000    0.000000    0.000000    0.000000    0.000000    0.000000    0.000000
    5.200000    0.000000    0.000000    0.000000    0.000000    0.000000    0.000000
    5.300000    0.000000    0.000000    0.000000    0.000000    0.000000    0.000000
    5.400000    0.007594    0.099547    0.159975    0.006914   -0.099123   -0.014182
    5.500000    0.082473    0.656189    1.103405    0.068605   -0.610200   -0.120834
    5.600000    0.375851    0.644582    1.423729    0.097981   -0.424666   -0.342564
    5.700000    0.527415    1.068936    1.609875    0.067922   -0.291618   -0.316052
    5.800000    0.894715    2.156530    2.981805    0.002712    0.358161   -0.229386
    5.900000    1.172210    2.111306    2.971534    0.051020    0.242016   -0.448164
    6.000000    0.951072    2.444489    3.208528    0.266745   -0.564150   -0.019546
    6.100000    1.284627    4.847819    3.918553   -0.189423    0.311647   -0.098079
    6.200000    1.667523    3.818735    3.111030   -0.013501    0.302670    0.286721
    6.300000    3.068657    6.192499    5.207771    0.314048   -0.399204    0.382846
    6.400000    2.247794    4.719304    4.954598   -0.125994   -0.340537   -0.263070
    6.500000    2.816529    3.847922    4.840642    0.302641   -0.651670   -0.481880
    6.600000    2.555756    4.173974    4.419343    0.093969   -0.341757   -0.270561
    6.700000    1.832326    4.174526    3.260677   -0.158123   -0.604847   -0.153693
    6.800000    2.020123    3.742506    3.021602    0.012977   -0.604342   -0.605254
    6.900000    1.589784    4.064090    2.671278   -0.313653   -0.475942   -0.421322
    7.000000    1.719993    3.257153    2.219025   -0.655002   -0.262051   -0.212290
    7.100000    2.045751    4.006225    2.262475   -0.848402   -0.214777    0.027058
    7.200000    1.970533    3.460726    2.073228   -0.352652    0.069800   -0.126678
    7.300000    1.917815    3.293020    1.926819   -0.031123   -0.076383   -0.450340
    7.400000    1.390455    2.985551    1.786695   -0.109240    0.376125   -0.219186
    7.500000    1.496536    2.991905    2.477449    0.100230    0.701926   -0.095076
    7.600000    2.211243    2.553413    2.982184    0.157700    0.630498    0.279255
    7.700000    2.277686    2.525344    2.777377   -0.058109    0.275156    0.116814
    7.800000    2.799955    2.582249    2.635850    0.024720   -0.002534   -0.010736
    7.900000    2.469934    2.414485    2.325443    0.003410   -0.129470    0.079527
    8.000000    3.099384    2.525075    2.493228   -0.325691    0.070193   -0.049559
    8.100000    3.507267    2.544358    2.680879   -0.115992    0.034537   -0.117244
    8.200000    3.612309    2.147705    2.389653   -0.129366   -0.022390   -0.050739
    8.300000    3.265599    2.120387    2.504180   -0.090737   -0.031027   -0.049347
    8.400000    3.107882    2.276254    2.386611   -0.005675   -0.120784    0.239385
    8.500000    3.789411    2.269914    2.510158    0.141321   -0.136900    0.287288
    8.600000    3.557145    2.441379    2.579058    0.261402   -0.078715    0.304458
    8.700000    3.859370    2.541004    2.444673    0.625575    0.037538    0.226111
    8.800000    3.022407    2.033309    2.007338    0.298190   -0.013175    0.223562
    8.900000    3.167703    1.878903    1.917014    0.187531    0.041069    0.159482
    9.000000    2.985764    2.075388    2.092954   -0.002317    0.075318    0.166741
    9.100000    2.704571    1.966920    2.226345   -0.001412    0.060103   -0.009682
    9.200000    2.492451    1.763721    2.249443    0.095769   -0.020766   -0.084194
    9.300000    2.377075    1.626312    2.023430    0.040531   -0.060648   -0.070485
    9.400000    2.371230    1.747200    1.959109    0.106960   -0.021775    0.022544
    9.500000    2.156253    1.681085    1.870896    0.075128    0.016122   -0.002896
    9.600000    2.061669    1.592812    1.867863   -0.004011    0.019104   -0.056901
    9.700000    1.984711    1.674159    1.903506   -0.026150   -0.104777    0.006551
    9.800000    1.945819    1.704080    1.935081   -0.048844   -0.176749    0.023670
    9.900000    1.764658    1.656622    1.817899   -0.041803   -0.113873    0.117394
   10.000000    1.725403    1.775610    1.713080   -0.018165   -0.043241    0.076190
   10.100000    1.706828    1.792797    1.762110   -0.029555    0.022823    0.090679
   10.200000    1.746906    1.862756    1.855846   -0.053414    0.056876    0.108159
   10.300000    1.670758    1.677538    1.708559   -0.048846   -0.002430    0.118034
   10.400000    1.795003    1.615102    1.750923   -0.110720   -0.066741    0.243417
   10.500000    1.744294    1.458246    1.464916   -0.047172    0.012358    0.159791
   10.600000    1.736451    1.507184    1.487228    0.056006    0.037391    0.162962
   10.700000    1.792690    1.473373    1.513524    0.016025    0.008863    0.163324
   10.800000    1.637975    1.388998    1.494805   -0.002184    0.017046    0.134538
   10.900000    1.549340    1.330015    1.381921    0.032422    0.010669    0.269633
   11.000000    1.616629    1.343375    1.157350    0.035898    0.053117    0.165330
   11.100000    1.521429    1.219579    1.086964   -0.007809    0.045488    0.098336
   11.200000    1.466824    1.224278    1.095389   -0.054495    0.083879    0.142821
   11.300000    1.332649    1.059350    1.040454   -0.049043    0.076324    0.138292
   11.400000    1.408192    1.012232    0.860311   -0.119045    0.059393    0.063412
   11.500000    1.541019    1.006585    0.879598   -0.048190    0.077965    0.111061
   11.600000    1.532144    0.970364    0.925623   -0.016864    0.123513    0.108607
   11.700000    1.446745    0.922980    0.887409    0.042865    0.053474    0.097276
   11.800000    1.250652    0.806709    0.793861    0.023435    0.061550    0.069124
   11.900000    1.173075    0.794690    0.839407    0.014811    0.127065   -0.039305
   12.000000    1.210003    0.795065    0.832158    0.025749   -0.017371    0.039109
   12.100000    1.100481    0.731231    0.782821   -0.002318    0.023627   -0.003392
   12.200000    1.032513    0.679170    0.836208   -0.050903    0.036730   -0.064283
   12.300000    0.994977    0.689876    0.835757   -0.048957    0.044989   -0.044787
   12.400000    0.971924    0.644962    0.874606   -0.094624    0.040684   -0.009137
   12.500000    0.941643    0.712011    0.820363   -0.084536    0.006521    0.005840
   12.600000    0.957089    0.767309    0.888873   -0.034746   -0.092980   -0.027348
   12.700000    0.870375    0.698444    0.831089   -0.072366   -0.073374    0.062127
   12.800000    0.906782    0.651532    0.799437   -0.082969   -0.069114   -0.022576
   12.900000    0.894634    0.625990    0.804222   -0.088042   -0.033675    0.002778
   13.000000    0.797677    0.715250    0.798592   -0.025196   -0.029786   -0.018120
   13.100000    0.724959    0.773301    0.856269    0.029046    0.037456   -0.035977
   13.200000    0.729421    0.874289    0.916629    0.044003    0.155707    0.022169
   13.300000    0.599966    0.806688    0.883234    0.059700    0.101142    0.003659
   13.400000    0.533997    0.814164    0.879871    0.051210    0.123999   -0.015413
   13.500000    0.665434    0.988422    1.006839    0.081704    0.130939   -0.007081
   13.600000    0.705983    0.891016    0.909195    0.105627    0.118667   -0.083050
   13.700000    0.715024    0.907557    0.948606    0.049684    0.107829   -0.089623
   13.800000    0.805924    0.979023    1.050148    0.041075    0.089985   -0.039461
   13.900000    0.968000    0.959735    1.005386   -0.015781    0.031439   -0.057232
   14.000000    0.905238    0.969716    0.945791    0.046665   -0.035320   -0.042697
   14.100000    0.852528    0.973432    0.912426    0.057176   -0.040253   -0.026581
   14.200000    0.852241    1.111763    1.035413    0.105680   -0.068113   -0.016296
   14.300000    0.772072    1.000589    1.004467    0.089977   -0.002951   -0.025039
   14.400000    0.847812    1.075310    1.023006    0.083349    0.009649   -0.001680
   14.500000    0.855082    1.138590    1.037397    0.106697   -0.004854    0.042664
   14.600000    0.951878    1.233213    1.123709    0.105385   -0.028548    0.049934
   14.700000    0.878227    1.002454    1.128774    0.052723   -0.038319    0.003169
   14.800000    0.882853    1.137446    1.159945    0.044194    0.001685    0.011811
   14.900000    0.961189    1.084357    1.094859    0.062532    0.029973   -0.014068
   15.000000    0.959360    1.025142    1.169833   -0.019755    0.076530   -0.013286
   15.100000    1.058278    1.092388    1.297136    0.021890    0.029104    0.017792
   15.200000    1.060947    1.003020    1.092557    0.009674   -0.020729   -0.070095
   15.300000    1.126731    1.044647    1.124895    0.013835    0.040804   -0.009426
   15.500000    1.314916    1.119112    1.212667    0.015846    0.002338   -0.063737
   16.000000    1.232637    1.116839    1.179323    0.026494   -0.040039   -0.039849
   16.500000    1.230384    1.111171    1.275891    0.026970    0.016643   -0.016787
   17.000000    1.153393    1.148975    1.257909    0.030963    0.063306   -0.034005
   17.500000    1.186089    1.185164    1.162496   -0.017716    0.014057   -0.076989
   18.000000    1.168135    1.225844    1.083872   -0.005829    0.023572   -0.090332
   18.500000    1.150356    1.165717    1.119684   -0.017243    0.006021   -0.069357
   19.000000    1.134125    1.097867    1.126868   -0.020932   -0.004522    0.003672
   19.500000    1.140034    1.190434    1.210505    0.002672    0.035256    0.036135
   20.000000    1.069661    1.106999    1.080935    0.013098   -0.042154    0.057705
   20.500000    0.929522    1.110710    1.060913   -0.018188    0.025174    0.023106
   21.000000    0.883198    1.063014    0.984828    0.045208   -0.001412    0.027005
   21.500000    0.827130    1.022729    0.944744   -0.002632    0.002340    0.060438
   22.000000    0.801687    0.992841    0.872667   -0.021919   -0.005984    0.031565
   22.500000    0.791993    0.862715    0.825887   -0.014255    0.012746    0.009299
   23.000000    0.742314    0.783342    0.752035   -0.008758   -0.018852    0.008676
   23.500000    0.751174    0.737460    0.711517   -0.002006   -0.011562    0.011008
   24.000000    0.693664    0.671750    0.670497   -0.014389    0.001028    0.007482
```

Every transition under 30 eV was moved up by the 0.932 eV that brings the gap to HSE06's, with its dipole kept, and ε₁ was found again. That takes the mean static permittivity from 2.66 to 2.52, with principal values from 2.41 to 2.59.

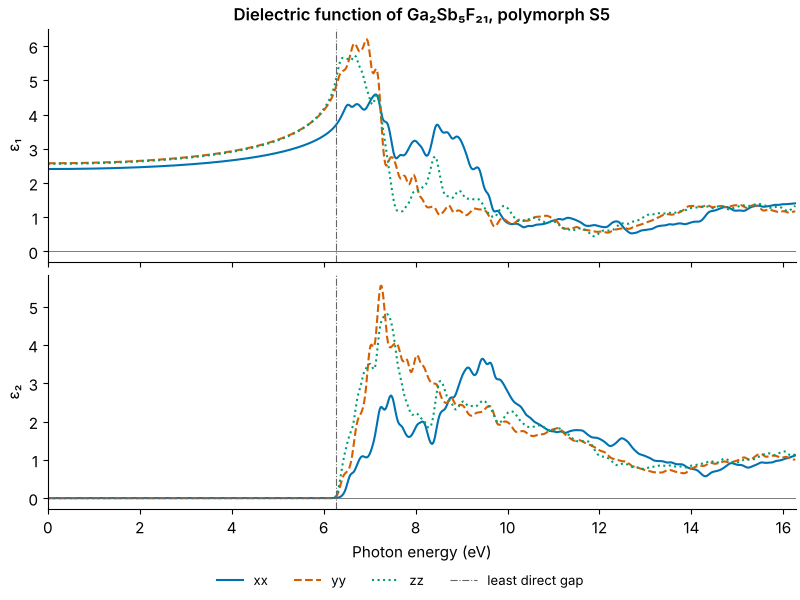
The real (top) and imaginary (bottom) diagonal parts of the dielectric tensor from independent transitions in r²SCAN+rVV10, moved up by 0.93 eV to HSE06's gap, smoothed by 0.05 eV.

The table gives the tensor that results, in the axes above, each value as a mean over 0.02 eV. The complex index is n + ik = √ε, the absorption coefficient is α = 4πk/λ, and the reflectance face on is |(√ε − 1)/(√ε + 1)|². In the table n, k and α are those of the mean of the tensor's diagonal, and R is the mean over its three principal polarisations.

| Energy (eV) | ε₁ xx | ε₁ yy | ε₁ zz | ε₁ xy | ε₁ xz | ε₁ yz | ε₂ xx | ε₂ yy | ε₂ zz | ε₂ xy | ε₂ xz | ε₂ yz | n | k | α (1/µm) | R (%) |
| --- | --- | --- | --- | --- | --- | --- | --- | --- | --- | --- | --- | --- | --- | --- | --- | --- |
| 0.0 | 2.41 | 2.58 | 2.56 | -0.01 | -0.01 | -0.02 | 0.00 | 0.00 | 0.00 | 0.00 | 0.00 | 0.00 | 1.586 | 0.000 | 0.00 | 5.1 |
| 0.5 | 2.41 | 2.58 | 2.57 | -0.01 | -0.01 | -0.02 | 0.00 | 0.00 | 0.00 | 0.00 | 0.00 | 0.00 | 1.588 | 0.000 | 0.00 | 5.2 |
| 1.0 | 2.42 | 2.60 | 2.58 | -0.01 | -0.01 | -0.02 | 0.00 | 0.00 | 0.00 | 0.00 | 0.00 | 0.00 | 1.591 | 0.000 | 0.00 | 5.2 |
| 1.5 | 2.44 | 2.62 | 2.60 | -0.01 | -0.01 | -0.02 | 0.00 | 0.00 | 0.00 | 0.00 | 0.00 | 0.00 | 1.597 | 0.000 | 0.00 | 5.3 |
| 2.0 | 2.46 | 2.65 | 2.63 | -0.01 | -0.01 | -0.02 | 0.00 | 0.00 | 0.00 | 0.00 | 0.00 | 0.00 | 1.607 | 0.000 | 0.00 | 5.4 |
| 2.5 | 2.49 | 2.69 | 2.67 | -0.01 | -0.01 | -0.02 | 0.00 | 0.00 | 0.00 | 0.00 | 0.00 | 0.00 | 1.619 | 0.000 | 0.00 | 5.6 |
| 3.0 | 2.54 | 2.75 | 2.73 | -0.01 | -0.02 | -0.02 | 0.00 | 0.00 | 0.00 | 0.00 | 0.00 | 0.00 | 1.635 | 0.000 | 0.00 | 5.8 |
| 3.5 | 2.59 | 2.83 | 2.81 | -0.01 | -0.02 | -0.03 | 0.00 | 0.00 | 0.00 | 0.00 | 0.00 | 0.00 | 1.656 | 0.000 | 0.00 | 6.1 |
| 4.0 | 2.66 | 2.93 | 2.91 | -0.01 | -0.02 | -0.03 | 0.00 | 0.00 | 0.00 | 0.00 | 0.00 | 0.00 | 1.683 | 0.000 | 0.00 | 6.5 |
| 4.5 | 2.76 | 3.07 | 3.05 | -0.01 | -0.03 | -0.04 | 0.00 | 0.00 | 0.00 | 0.00 | 0.00 | 0.00 | 1.720 | 0.000 | 0.00 | 7.0 |
| 5.0 | 2.88 | 3.26 | 3.25 | -0.01 | -0.03 | -0.05 | 0.00 | 0.00 | 0.00 | 0.00 | 0.00 | 0.00 | 1.770 | 0.000 | 0.00 | 7.7 |
| 5.3 | 2.99 | 3.43 | 3.41 | -0.02 | -0.04 | -0.06 | 0.00 | 0.00 | 0.00 | 0.00 | 0.00 | 0.00 | 1.810 | 0.000 | 0.00 | 8.3 |
| 5.4 | 3.03 | 3.49 | 3.48 | -0.02 | -0.05 | -0.06 | 0.00 | 0.00 | 0.00 | 0.00 | 0.00 | 0.00 | 1.826 | 0.000 | 0.00 | 8.5 |
| 5.5 | 3.07 | 3.57 | 3.56 | -0.02 | -0.05 | -0.07 | 0.00 | 0.00 | 0.00 | 0.00 | 0.00 | 0.00 | 1.843 | 0.000 | 0.00 | 8.8 |
| 5.6 | 3.12 | 3.65 | 3.64 | -0.02 | -0.06 | -0.08 | 0.00 | 0.00 | 0.00 | 0.00 | 0.00 | 0.00 | 1.862 | 0.000 | 0.00 | 9.1 |
| 5.7 | 3.17 | 3.74 | 3.74 | -0.02 | -0.06 | -0.08 | 0.00 | 0.00 | 0.00 | 0.00 | 0.00 | 0.00 | 1.884 | 0.000 | 0.00 | 9.4 |
| 5.8 | 3.23 | 3.84 | 3.85 | -0.02 | -0.07 | -0.09 | 0.00 | 0.00 | 0.00 | 0.00 | 0.00 | 0.00 | 1.909 | 0.000 | 0.00 | 9.7 |
| 5.9 | 3.30 | 3.97 | 3.99 | -0.01 | -0.08 | -0.11 | 0.00 | 0.00 | 0.00 | 0.00 | 0.00 | 0.00 | 1.937 | 0.000 | 0.00 | 10.2 |
| 6.0 | 3.38 | 4.11 | 4.15 | -0.01 | -0.09 | -0.13 | 0.00 | 0.00 | 0.00 | 0.00 | 0.00 | 0.00 | 1.970 | 0.000 | 0.00 | 10.6 |
| 6.1 | 3.47 | 4.30 | 4.37 | -0.01 | -0.11 | -0.16 | 0.00 | 0.00 | 0.00 | 0.00 | 0.00 | 0.00 | 2.011 | 0.000 | 0.00 | 11.2 |
| 6.2 | 3.59 | 4.54 | 4.66 | 0.00 | -0.14 | -0.21 | 0.00 | 0.00 | 0.00 | 0.00 | 0.00 | 0.00 | 2.064 | 0.000 | 0.00 | 12.0 |
| 6.3 | 3.74 | 4.95 | 5.21 | 0.01 | -0.20 | -0.38 | 0.00 | 0.02 | 0.03 | 0.00 | 0.00 | -0.02 | 2.152 | 0.004 | 0.23 | 13.2 |
| 6.4 | 3.98 | 5.31 | 5.74 | 0.03 | -0.28 | -0.38 | 0.05 | 0.59 | 0.89 | 0.06 | -0.10 | -0.58 | 2.241 | 0.114 | 7.40 | 14.7 |
| 6.5 | 4.30 | 5.33 | 5.63 | 0.00 | -0.36 | 0.07 | 0.26 | 0.68 | 1.36 | 0.09 | -0.26 | -0.51 | 2.261 | 0.170 | 11.18 | 15.2 |
| 6.6 | 4.05 | 5.86 | 5.35 | -0.10 | 0.14 | 0.28 | 0.69 | 0.87 | 1.78 | 0.10 | -0.55 | -0.34 | 2.268 | 0.245 | 16.41 | 15.6 |
| 6.7 | 4.37 | 6.18 | 6.03 | -0.12 | 0.08 | 0.52 | 0.79 | 2.02 | 2.52 | 0.05 | -0.26 | 0.09 | 2.380 | 0.373 | 25.36 | 17.5 |
| 6.8 | 4.25 | 5.73 | 5.33 | -0.05 | 0.01 | -0.20 | 1.12 | 2.13 | 2.70 | 0.02 | -0.35 | 0.37 | 2.300 | 0.431 | 29.73 | 16.9 |
| 6.9 | 4.05 | 5.92 | 4.68 | 0.01 | 0.44 | -0.28 | 1.02 | 2.45 | 3.50 | 0.04 | -0.24 | -0.55 | 2.268 | 0.512 | 35.81 | 17.1 |
| 7.0 | 4.39 | 6.05 | 4.59 | -0.34 | 0.28 | 0.56 | 1.03 | 4.28 | 3.59 | 0.00 | -0.18 | -0.20 | 2.327 | 0.637 | 45.20 | 19.0 |
| 7.1 | 4.57 | 5.18 | 4.22 | 0.01 | 0.49 | -0.09 | 1.42 | 3.41 | 2.96 | -0.04 | 0.08 | 0.34 | 2.235 | 0.581 | 41.84 | 17.3 |
| 7.2 | 4.61 | 5.30 | 4.69 | -0.16 | -0.06 | -0.64 | 2.14 | 5.53 | 4.52 | 0.16 | 0.73 | 0.07 | 2.367 | 0.858 | 62.62 | 21.7 |
| 7.3 | 3.79 | 2.65 | 3.66 | -0.24 | -0.78 | -0.12 | 2.13 | 5.50 | 4.68 | -0.26 | 0.08 | -0.50 | 2.082 | 0.985 | 72.92 | 20.7 |
| 7.4 | 3.86 | 2.62 | 2.68 | 0.23 | -0.34 | -0.32 | 2.39 | 3.67 | 4.84 | -0.16 | -0.22 | -0.30 | 1.975 | 0.920 | 68.97 | 19.0 |
| 7.5 | 2.98 | 2.88 | 1.82 | -0.13 | -0.01 | 0.03 | 2.69 | 3.88 | 4.47 | 0.16 | -0.25 | -0.28 | 1.876 | 0.981 | 74.57 | 19.0 |
| 7.6 | 2.65 | 2.46 | 1.11 | -0.37 | -0.03 | -0.05 | 1.93 | 4.06 | 3.40 | -0.04 | -0.17 | -0.53 | 1.706 | 0.917 | 70.60 | 16.8 |
| 7.7 | 2.83 | 1.98 | 1.07 | -0.22 | -0.11 | 0.26 | 2.02 | 3.28 | 3.09 | -0.19 | -0.47 | -0.47 | 1.639 | 0.854 | 66.61 | 15.4 |
| 7.8 | 2.90 | 2.34 | 1.54 | -0.34 | 0.12 | 0.38 | 1.63 | 3.89 | 2.55 | -0.35 | -0.39 | -0.44 | 1.699 | 0.791 | 62.56 | 14.5 |
| 7.9 | 3.20 | 2.15 | 1.62 | -0.31 | 0.26 | 0.49 | 1.60 | 2.94 | 2.09 | -0.53 | -0.25 | -0.24 | 1.662 | 0.664 | 53.19 | 12.6 |
| 8.0 | 3.29 | 2.08 | 1.80 | 0.17 | 0.33 | 0.43 | 1.84 | 3.81 | 2.33 | -0.74 | -0.09 | 0.11 | 1.727 | 0.770 | 62.47 | 14.9 |
| 8.1 | 3.07 | 1.43 | 1.77 | 0.49 | -0.01 | 0.53 | 1.83 | 3.08 | 1.96 | -0.36 | -0.04 | -0.01 | 1.611 | 0.710 | 58.32 | 13.3 |
| 8.2 | 2.81 | 1.29 | 1.86 | 0.43 | 0.01 | 0.43 | 2.00 | 3.35 | 2.02 | -0.10 | -0.36 | -0.09 | 1.604 | 0.766 | 63.63 | 13.8 |
| 8.3 | 2.85 | 1.26 | 2.23 | 0.25 | 0.42 | 0.76 | 1.44 | 3.07 | 1.77 | -0.06 | -0.29 | 0.18 | 1.596 | 0.656 | 55.19 | 12.5 |
| 8.4 | 3.52 | 1.34 | 2.88 | 0.34 | 0.44 | 0.49 | 1.28 | 2.93 | 2.13 | 0.03 | -0.06 | 0.67 | 1.719 | 0.614 | 52.31 | 12.7 |
| 8.5 | 3.65 | 0.90 | 2.36 | 0.13 | 0.40 | -0.10 | 2.25 | 2.93 | 3.20 | 0.21 | 0.25 | 0.81 | 1.721 | 0.811 | 69.87 | 15.6 |
| 8.6 | 3.40 | 1.17 | 1.66 | -0.04 | 0.14 | -0.29 | 2.27 | 2.54 | 3.04 | 0.06 | 0.12 | 0.35 | 1.645 | 0.795 | 69.27 | 14.9 |
| 8.7 | 3.63 | 1.42 | 1.67 | 0.13 | 0.08 | -0.39 | 2.43 | 2.35 | 2.53 | -0.09 | 0.10 | 0.19 | 1.666 | 0.731 | 64.48 | 13.9 |
| 8.8 | 3.19 | 1.03 | 1.49 | -0.03 | 0.17 | -0.13 | 2.63 | 2.72 | 2.44 | 0.04 | 0.03 | -0.18 | 1.600 | 0.811 | 72.35 | 14.8 |
| 8.9 | 3.45 | 1.26 | 1.83 | -0.08 | 0.04 | -0.01 | 2.78 | 2.39 | 2.24 | -0.21 | 0.02 | 0.08 | 1.655 | 0.747 | 67.36 | 13.6 |
| 9.0 | 3.30 | 1.18 | 1.78 | 0.19 | 0.14 | -0.03 | 3.11 | 2.40 | 2.43 | -0.24 | -0.05 | 0.03 | 1.652 | 0.802 | 73.12 | 14.5 |
| 9.1 | 2.98 | 1.01 | 1.49 | 0.21 | 0.20 | -0.13 | 3.34 | 2.27 | 2.38 | -0.17 | -0.02 | 0.04 | 1.590 | 0.838 | 77.29 | 14.7 |
| 9.2 | 2.40 | 1.15 | 1.63 | 0.30 | 0.29 | -0.10 | 3.33 | 2.12 | 2.42 | -0.11 | -0.08 | 0.01 | 1.560 | 0.840 | 78.36 | 14.2 |
| 9.3 | 2.47 | 1.31 | 1.56 | 0.34 | 0.44 | -0.08 | 3.17 | 2.26 | 2.34 | 0.04 | 0.17 | -0.13 | 1.569 | 0.826 | 77.87 | 14.1 |
| 9.4 | 2.53 | 1.27 | 1.53 | 0.37 | 0.23 | 0.03 | 3.63 | 2.27 | 2.51 | 0.10 | 0.31 | -0.11 | 1.596 | 0.879 | 83.76 | 15.1 |
| 9.5 | 1.78 | 1.29 | 1.29 | 0.36 | 0.05 | 0.02 | 3.63 | 2.32 | 2.63 | 0.24 | 0.32 | -0.05 | 1.527 | 0.937 | 90.19 | 15.8 |
| 9.6 | 1.86 | 1.08 | 1.15 | 0.35 | 0.10 | 0.13 | 3.57 | 2.42 | 2.35 | 0.49 | 0.17 | -0.06 | 1.493 | 0.931 | 90.57 | 15.7 |
| 9.7 | 0.99 | 0.62 | 0.91 | -0.18 | 0.01 | 0.07 | 3.19 | 2.23 | 2.20 | 0.42 | 0.19 | -0.05 | 1.326 | 0.958 | 94.18 | 16.0 |
| 9.8 | 1.28 | 0.89 | 1.15 | -0.18 | -0.04 | 0.06 | 3.19 | 1.85 | 1.91 | 0.23 | 0.20 | 0.02 | 1.356 | 0.855 | 84.91 | 13.5 |
| 9.9 | 0.97 | 1.01 | 1.34 | -0.19 | -0.07 | 0.04 | 3.02 | 2.00 | 2.05 | 0.03 | 0.12 | 0.07 | 1.362 | 0.864 | 86.71 | 13.8 |
| 10.0 | 0.84 | 0.87 | 1.26 | -0.05 | -0.17 | 0.01 | 2.78 | 2.00 | 2.27 | -0.01 | 0.05 | 0.03 | 1.331 | 0.883 | 89.50 | 14.4 |
| 10.1 | 0.78 | 0.75 | 1.08 | 0.00 | -0.09 | -0.05 | 2.58 | 1.89 | 2.30 | 0.09 | -0.05 | -0.01 | 1.282 | 0.880 | 90.07 | 14.3 |
| 10.2 | 0.82 | 0.89 | 0.88 | -0.07 | 0.04 | -0.01 | 2.50 | 1.72 | 2.20 | 0.07 | -0.11 | -0.07 | 1.260 | 0.850 | 87.89 | 13.5 |
| 10.3 | 0.75 | 0.94 | 0.90 | -0.03 | 0.10 | 0.05 | 2.39 | 1.73 | 1.98 | 0.08 | 0.01 | -0.06 | 1.239 | 0.821 | 85.75 | 12.8 |
| 10.4 | 0.73 | 0.86 | 0.90 | -0.09 | 0.04 | 0.04 | 2.12 | 1.71 | 1.87 | 0.11 | 0.01 | 0.01 | 1.204 | 0.789 | 83.13 | 12.1 |
| 10.5 | 0.74 | 0.91 | 0.99 | -0.12 | 0.04 | -0.03 | 2.11 | 1.63 | 1.84 | 0.02 | -0.02 | 0.06 | 1.213 | 0.768 | 81.74 | 11.6 |
| 10.6 | 0.79 | 1.04 | 1.01 | -0.11 | 0.14 | -0.09 | 1.95 | 1.63 | 1.87 | 0.00 | -0.01 | -0.04 | 1.224 | 0.741 | 79.62 | 11.0 |
| 10.7 | 0.79 | 1.03 | 0.93 | -0.07 | 0.15 | -0.03 | 1.90 | 1.66 | 1.92 | -0.02 | 0.03 | -0.16 | 1.217 | 0.750 | 81.32 | 11.2 |
| 10.8 | 0.82 | 1.04 | 0.88 | -0.05 | 0.16 | 0.11 | 1.85 | 1.67 | 1.87 | -0.03 | 0.10 | -0.17 | 1.210 | 0.743 | 81.30 | 11.1 |
| 10.9 | 0.83 | 1.02 | 0.86 | -0.06 | 0.09 | 0.15 | 1.76 | 1.79 | 1.78 | -0.01 | 0.13 | -0.08 | 1.203 | 0.737 | 81.43 | 10.9 |
| 11.0 | 0.91 | 0.95 | 0.90 | -0.04 | 0.08 | 0.17 | 1.79 | 1.81 | 1.82 | -0.05 | 0.12 | 0.03 | 1.214 | 0.745 | 83.10 | 11.1 |
| 11.1 | 0.98 | 0.87 | 0.84 | -0.01 | 0.09 | 0.08 | 1.69 | 1.86 | 1.83 | -0.07 | 0.09 | 0.06 | 1.204 | 0.745 | 83.80 | 11.0 |
| 11.2 | 0.87 | 0.65 | 0.65 | -0.04 | 0.09 | 0.03 | 1.72 | 1.74 | 1.73 | -0.02 | 0.10 | 0.01 | 1.139 | 0.759 | 86.17 | 11.6 |
| 11.3 | 1.04 | 0.68 | 0.70 | -0.01 | 0.13 | 0.04 | 1.73 | 1.61 | 1.67 | -0.12 | 0.16 | -0.03 | 1.154 | 0.723 | 82.84 | 10.7 |
| 11.4 | 0.98 | 0.65 | 0.57 | 0.06 | 0.02 | 0.12 | 1.78 | 1.55 | 1.58 | -0.04 | 0.17 | -0.02 | 1.125 | 0.729 | 84.23 | 11.0 |
| 11.5 | 0.90 | 0.74 | 0.66 | 0.09 | 0.03 | 0.07 | 1.80 | 1.52 | 1.49 | 0.00 | 0.17 | 0.06 | 1.129 | 0.711 | 82.91 | 10.4 |
| 11.6 | 0.85 | 0.64 | 0.69 | 0.01 | 0.02 | 0.05 | 1.76 | 1.50 | 1.47 | 0.07 | 0.14 | 0.01 | 1.109 | 0.710 | 83.47 | 10.5 |
| 11.7 | 0.72 | 0.61 | 0.62 | 0.01 | 0.03 | 0.09 | 1.68 | 1.43 | 1.44 | -0.03 | 0.12 | 0.00 | 1.073 | 0.707 | 83.90 | 10.6 |
| 11.8 | 0.73 | 0.60 | 0.48 | 0.01 | 0.02 | 0.05 | 1.60 | 1.39 | 1.47 | 0.03 | 0.26 | 0.02 | 1.051 | 0.708 | 84.63 | 10.7 |
| 11.9 | 0.81 | 0.60 | 0.42 | -0.02 | -0.11 | 0.09 | 1.60 | 1.34 | 1.23 | 0.03 | 0.19 | 0.04 | 1.031 | 0.674 | 81.35 | 10.1 |
| 12.0 | 0.74 | 0.58 | 0.55 | -0.05 | -0.11 | 0.08 | 1.59 | 1.25 | 1.10 | 0.02 | 0.12 | 0.03 | 1.020 | 0.644 | 78.27 | 9.3 |
| 12.1 | 0.72 | 0.57 | 0.63 | -0.07 | -0.04 | 0.10 | 1.50 | 1.23 | 1.10 | -0.01 | 0.10 | 0.07 | 1.017 | 0.627 | 76.86 | 8.9 |
| 12.2 | 0.74 | 0.54 | 0.61 | -0.05 | -0.10 | 0.03 | 1.34 | 1.08 | 1.01 | -0.05 | 0.14 | 0.08 | 0.983 | 0.582 | 72.00 | 8.0 |
| 12.3 | 0.88 | 0.63 | 0.62 | -0.03 | -0.11 | 0.02 | 1.39 | 1.02 | 0.93 | -0.11 | 0.07 | 0.08 | 1.007 | 0.552 | 68.79 | 7.1 |
| 12.4 | 0.88 | 0.65 | 0.77 | 0.07 | -0.08 | 0.06 | 1.45 | 0.99 | 0.82 | -0.09 | 0.12 | 0.05 | 1.024 | 0.530 | 66.59 | 6.4 |
| 12.5 | 0.71 | 0.69 | 0.84 | 0.07 | -0.08 | 0.05 | 1.58 | 0.94 | 0.91 | -0.02 | 0.09 | 0.11 | 1.028 | 0.556 | 70.44 | 7.0 |
| 12.6 | 0.62 | 0.67 | 0.82 | 0.07 | -0.12 | -0.03 | 1.51 | 0.97 | 0.90 | 0.05 | 0.13 | 0.07 | 1.007 | 0.559 | 71.41 | 7.3 |
| 12.7 | 0.50 | 0.69 | 0.86 | 0.01 | -0.16 | 0.02 | 1.32 | 0.82 | 0.80 | 0.03 | 0.10 | 0.05 | 0.969 | 0.505 | 65.03 | 6.5 |
| 12.8 | 0.53 | 0.74 | 0.92 | -0.01 | -0.16 | 0.02 | 1.22 | 0.82 | 0.83 | 0.03 | -0.01 | 0.10 | 0.984 | 0.487 | 63.23 | 6.0 |
| 12.9 | 0.64 | 0.80 | 0.98 | -0.02 | -0.09 | -0.07 | 1.11 | 0.76 | 0.72 | 0.03 | 0.06 | 0.05 | 0.998 | 0.435 | 56.82 | 4.8 |
| 13.0 | 0.63 | 0.84 | 1.04 | -0.06 | -0.14 | -0.01 | 1.08 | 0.70 | 0.74 | 0.02 | 0.02 | 0.02 | 1.006 | 0.419 | 55.16 | 4.6 |
| 13.1 | 0.66 | 0.89 | 1.10 | -0.05 | -0.14 | -0.01 | 1.08 | 0.73 | 0.85 | -0.04 | -0.05 | 0.07 | 1.034 | 0.429 | 56.99 | 4.6 |
| 13.2 | 0.72 | 0.97 | 1.11 | -0.02 | -0.07 | -0.02 | 0.97 | 0.67 | 0.81 | -0.06 | -0.05 | 0.04 | 1.043 | 0.391 | 52.37 | 3.8 |
| 13.3 | 0.77 | 1.00 | 1.14 | -0.03 | -0.04 | -0.03 | 0.99 | 0.68 | 0.87 | -0.06 | -0.01 | 0.04 | 1.064 | 0.400 | 53.89 | 3.9 |
| 13.4 | 0.78 | 1.12 | 1.11 | 0.00 | -0.06 | -0.05 | 0.98 | 0.68 | 0.84 | -0.10 | 0.00 | 0.02 | 1.073 | 0.387 | 52.53 | 3.7 |
| 13.5 | 0.82 | 1.09 | 1.14 | 0.03 | -0.07 | -0.07 | 0.89 | 0.75 | 0.84 | -0.05 | -0.02 | -0.06 | 1.079 | 0.383 | 52.39 | 3.6 |
| 13.6 | 0.75 | 1.08 | 1.10 | 0.04 | 0.02 | -0.01 | 0.89 | 0.70 | 0.83 | -0.08 | 0.01 | -0.07 | 1.060 | 0.382 | 52.68 | 3.7 |
| 13.7 | 0.82 | 1.11 | 1.15 | 0.07 | -0.08 | 0.04 | 0.86 | 0.66 | 0.79 | -0.10 | 0.01 | -0.07 | 1.074 | 0.359 | 49.87 | 3.3 |
| 13.8 | 0.82 | 1.17 | 1.16 | 0.09 | -0.07 | 0.07 | 0.90 | 0.67 | 0.86 | -0.08 | 0.01 | -0.04 | 1.091 | 0.371 | 51.85 | 3.5 |
| 13.9 | 0.80 | 1.32 | 1.23 | 0.15 | -0.08 | 0.10 | 0.79 | 0.66 | 0.78 | -0.06 | -0.01 | -0.05 | 1.110 | 0.335 | 47.13 | 3.2 |
| 14.0 | 0.84 | 1.31 | 1.27 | 0.12 | -0.07 | 0.15 | 0.78 | 0.79 | 0.89 | 0.05 | -0.02 | 0.01 | 1.129 | 0.363 | 51.45 | 3.5 |
| 14.1 | 0.86 | 1.33 | 1.30 | 0.11 | 0.00 | 0.15 | 0.76 | 0.83 | 0.85 | 0.02 | -0.04 | 0.10 | 1.137 | 0.358 | 51.10 | 3.4 |
| 14.2 | 0.87 | 1.28 | 1.29 | 0.09 | -0.06 | 0.05 | 0.64 | 0.83 | 0.87 | 0.05 | 0.02 | 0.11 | 1.126 | 0.347 | 49.90 | 3.1 |
| 14.3 | 1.02 | 1.31 | 1.28 | 0.07 | -0.06 | 0.06 | 0.54 | 0.81 | 0.90 | 0.07 | -0.01 | 0.12 | 1.146 | 0.328 | 47.54 | 2.8 |
| 14.4 | 1.17 | 1.33 | 1.29 | 0.06 | -0.08 | -0.01 | 0.66 | 0.99 | 1.00 | 0.07 | 0.00 | 0.16 | 1.184 | 0.372 | 54.25 | 3.6 |
| 14.5 | 1.17 | 1.30 | 1.24 | 0.06 | -0.12 | -0.04 | 0.70 | 0.88 | 0.91 | 0.08 | -0.06 | 0.12 | 1.168 | 0.354 | 52.09 | 3.2 |
| 14.6 | 1.24 | 1.31 | 1.33 | 0.00 | -0.05 | -0.05 | 0.74 | 0.93 | 0.93 | 0.06 | -0.09 | 0.10 | 1.193 | 0.363 | 53.79 | 3.5 |
| 14.7 | 1.30 | 1.34 | 1.31 | 0.00 | -0.03 | -0.10 | 0.80 | 0.98 | 1.05 | 0.06 | -0.03 | 0.11 | 1.211 | 0.389 | 57.93 | 4.0 |
| 14.8 | 1.32 | 1.29 | 1.22 | 0.01 | -0.04 | -0.14 | 0.87 | 0.90 | 0.98 | 0.00 | -0.06 | 0.06 | 1.194 | 0.383 | 57.51 | 3.8 |
| 14.9 | 1.19 | 1.35 | 1.27 | 0.05 | 0.03 | -0.10 | 0.90 | 0.93 | 0.92 | 0.04 | -0.08 | -0.03 | 1.191 | 0.384 | 57.97 | 3.7 |
| 15.0 | 1.20 | 1.35 | 1.28 | 0.06 | 0.01 | -0.06 | 0.85 | 0.99 | 0.94 | 0.06 | -0.03 | -0.04 | 1.195 | 0.387 | 58.86 | 3.8 |
| 15.1 | 1.19 | 1.37 | 1.38 | 0.06 | 0.00 | -0.03 | 0.89 | 1.05 | 0.98 | 0.11 | -0.03 | -0.08 | 1.213 | 0.400 | 61.29 | 4.1 |
| 15.2 | 1.21 | 1.24 | 1.33 | -0.01 | 0.00 | 0.02 | 0.79 | 1.05 | 1.02 | 0.10 | -0.03 | 0.01 | 1.192 | 0.400 | 61.64 | 4.0 |
| 15.3 | 1.32 | 1.37 | 1.34 | 0.00 | 0.03 | 0.00 | 0.82 | 0.99 | 1.01 | 0.07 | 0.00 | -0.01 | 1.221 | 0.384 | 59.61 | 3.9 |
| 15.4 | 1.32 | 1.36 | 1.40 | 0.00 | 0.01 | -0.03 | 0.85 | 1.11 | 1.04 | 0.11 | 0.05 | 0.02 | 1.234 | 0.406 | 63.39 | 4.3 |
| 15.5 | 1.32 | 1.27 | 1.37 | -0.05 | -0.01 | -0.02 | 0.94 | 1.18 | 1.09 | 0.10 | 0.04 | -0.03 | 1.229 | 0.436 | 68.43 | 4.7 |
| 15.6 | 1.28 | 1.15 | 1.32 | -0.08 | -0.05 | 0.00 | 0.89 | 1.03 | 1.13 | 0.07 | 0.02 | -0.04 | 1.195 | 0.425 | 67.26 | 4.4 |
| 15.7 | 1.28 | 1.20 | 1.26 | -0.04 | -0.03 | 0.05 | 0.95 | 1.11 | 1.21 | 0.01 | -0.02 | -0.04 | 1.206 | 0.452 | 71.92 | 4.9 |
| 15.8 | 1.36 | 1.18 | 1.28 | -0.05 | -0.05 | 0.05 | 0.95 | 1.11 | 1.09 | 0.04 | 0.02 | 0.04 | 1.209 | 0.435 | 69.67 | 4.6 |
| 15.9 | 1.34 | 1.12 | 1.30 | -0.08 | -0.04 | 0.03 | 0.96 | 1.07 | 1.19 | 0.00 | -0.02 | 0.06 | 1.206 | 0.447 | 71.97 | 4.8 |
| 16.0 | 1.39 | 1.19 | 1.28 | -0.03 | -0.04 | -0.02 | 1.02 | 1.04 | 1.23 | 0.03 | 0.01 | 0.04 | 1.220 | 0.450 | 72.97 | 4.9 |
| 16.1 | 1.39 | 1.09 | 1.14 | -0.03 | -0.07 | -0.02 | 1.05 | 1.06 | 1.14 | -0.01 | -0.06 | 0.00 | 1.188 | 0.455 | 74.31 | 4.9 |
| 16.2 | 1.39 | 1.17 | 1.26 | -0.01 | -0.01 | 0.01 | 1.06 | 0.98 | 1.06 | -0.01 | -0.03 | 0.04 | 1.206 | 0.428 | 70.23 | 4.5 |
| 16.5 | 1.27 | 1.22 | 1.24 | -0.06 | 0.00 | 0.01 | 1.25 | 1.08 | 1.23 | 0.01 | -0.02 | 0.03 | 1.216 | 0.488 | 81.55 | 5.5 |
| 17.0 | 1.16 | 1.18 | 1.20 | -0.04 | -0.06 | -0.03 | 1.16 | 1.04 | 1.18 | -0.01 | -0.01 | -0.09 | 1.185 | 0.475 | 81.84 | 5.2 |
| 17.5 | 1.01 | 1.13 | 1.04 | -0.03 | -0.01 | 0.01 | 1.16 | 1.16 | 1.25 | -0.02 | -0.05 | -0.01 | 1.152 | 0.517 | 91.72 | 5.9 |
| 18.0 | 1.05 | 1.09 | 0.90 | -0.02 | -0.04 | -0.04 | 1.17 | 1.09 | 1.17 | 0.01 | -0.01 | 0.02 | 1.128 | 0.506 | 92.28 | 5.7 |
| 18.5 | 0.99 | 0.96 | 0.83 | -0.03 | 0.01 | -0.04 | 1.21 | 1.17 | 1.14 | -0.02 | -0.12 | 0.00 | 1.100 | 0.533 | 99.99 | 6.3 |
| 19.0 | 0.85 | 0.94 | 0.94 | -0.02 | 0.05 | -0.01 | 1.20 | 1.17 | 1.11 | -0.01 | -0.05 | -0.01 | 1.090 | 0.531 | 102.19 | 6.3 |
| 19.5 | 0.82 | 0.87 | 0.84 | -0.01 | 0.08 | -0.02 | 1.14 | 1.24 | 1.11 | -0.01 | -0.06 | 0.03 | 1.066 | 0.545 | 107.81 | 6.6 |
| 20.0 | 0.76 | 0.88 | 0.84 | 0.04 | 0.07 | 0.01 | 1.12 | 1.18 | 1.16 | -0.01 | 0.00 | 0.01 | 1.060 | 0.543 | 110.05 | 6.6 |
| 20.5 | 0.67 | 0.78 | 0.71 | 0.01 | 0.03 | -0.02 | 1.10 | 1.15 | 1.17 | -0.02 | 0.02 | 0.02 | 1.016 | 0.560 | 116.43 | 7.2 |
| 21.0 | 0.59 | 0.70 | 0.64 | 0.02 | 0.02 | 0.03 | 1.09 | 1.12 | 1.09 | 0.06 | 0.03 | -0.05 | 0.980 | 0.561 | 119.51 | 7.5 |
| 21.5 | 0.58 | 0.68 | 0.64 | 0.03 | 0.03 | 0.02 | 0.93 | 1.09 | 1.02 | 0.01 | 0.04 | 0.00 | 0.957 | 0.529 | 115.33 | 6.9 |
| 22.0 | 0.61 | 0.59 | 0.57 | -0.05 | 0.02 | 0.03 | 0.88 | 1.09 | 1.02 | 0.00 | 0.04 | 0.04 | 0.935 | 0.533 | 118.89 | 7.2 |
| 22.5 | 0.56 | 0.44 | 0.48 | -0.03 | -0.02 | -0.03 | 0.82 | 1.01 | 1.00 | -0.02 | 0.05 | -0.02 | 0.882 | 0.534 | 121.89 | 7.9 |
| 23.0 | 0.59 | 0.42 | 0.45 | -0.01 | 0.01 | -0.02 | 0.84 | 0.90 | 0.84 | -0.03 | 0.04 | -0.01 | 0.858 | 0.500 | 116.52 | 7.3 |
| 23.5 | 0.54 | 0.47 | 0.45 | 0.00 | 0.00 | -0.02 | 0.78 | 0.89 | 0.84 | -0.02 | 0.01 | 0.00 | 0.853 | 0.490 | 116.71 | 7.1 |
| 24.0 | 0.55 | 0.42 | 0.47 | 0.02 | 0.00 | 0.01 | 0.75 | 0.78 | 0.75 | 0.00 | 0.05 | -0.03 | 0.830 | 0.458 | 111.32 | 6.7 |
| 24.5 | 0.55 | 0.42 | 0.47 | 0.00 | 0.00 | 0.01 | 0.72 | 0.73 | 0.68 | 0.00 | 0.02 | -0.01 | 0.818 | 0.433 | 107.60 | 6.4 |
| 25.0 | 0.50 | 0.41 | 0.45 | -0.01 | -0.01 | 0.02 | 0.71 | 0.67 | 0.66 | -0.01 | 0.01 | 0.00 | 0.797 | 0.426 | 107.99 | 6.6 |

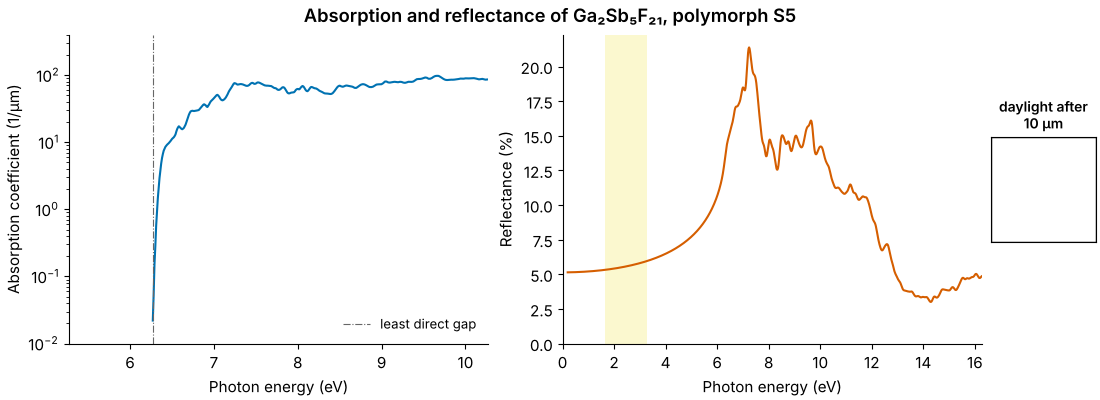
The absorption coefficient of the mean permittivity (left), and the reflectance face on as a mean over polarisations, smoothed by 0.05 eV (middle), moved up by 0.93 eV to HSE06's gap. Yellow marks the visible range. The square is the colour of daylight after 10 µm of the crystal, with no loss to reflection.

Daylight that has passed 10 µm of the crystal has the CIELAB coordinates L* 100, a* 0, b* 0, which is colourless. With no shift it has L* 100, a* 0, b* 0, which is colourless. Daylight and the eye are the CIE's standards, D65 and the observer of 1931.

These are the most prominent peaks of the mean ε₂ between bands below 16 eV, after smoothing by 0.1 eV. The shares are those of the transitions within 0.25 eV of each, by the shells on which they start and end.

| Energy (eV) | ε₂ | Largest shares |
| --- | --- | --- |
| 7.30 | 3.92 | F p → Sb p 32%, Sb s → Sb p 15% and F p → F p 13% |
| 9.50 | 2.77 | F p → Sb p 41%, F p → F p 19% and F p → Ga s 9% |


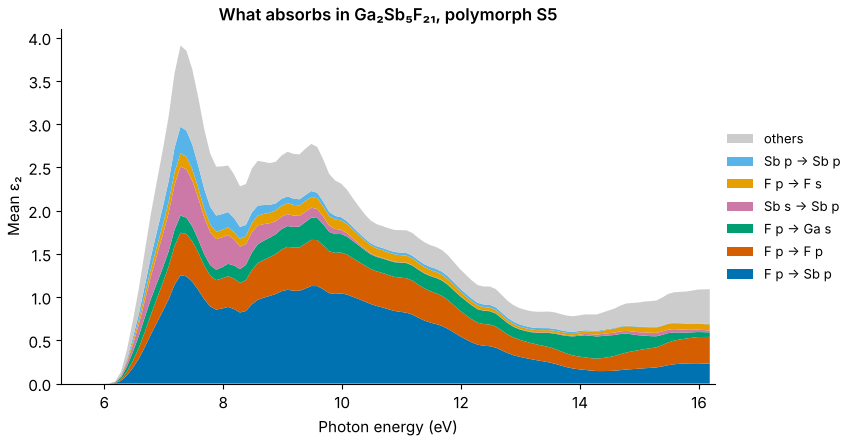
The mean ε₂, moved up by 0.93 eV to HSE06's gap, smoothed by 0.1 eV and split by the shells on which its transitions start and end. The shares are those at the coarser mesh's points, by the states' weights in the atoms' spheres.

#### Energy loss and films

A fast electron loses energy in proportion to −Im(1/ε), which peaks at a plasmon, where ε₁ passes through zero. A peak at which ε₁ stays far from zero comes from transitions between bands, and the main plasmon can lie above the range shown. Local fields, which are left out, move such peaks, and transitions above 30 eV count here only by their static part. The curve is highest near the end of its range, and isn't reliable there, since local fields can damp such a rise strongly and the calculated bands are running out.

A free-standing film of thickness d passes the share |(1 − r²) e^(iδ) / (1 − r² e^(2iδ))|² of the light, with r = (√ε − 1)/(√ε + 1) and δ = 2π √ε d/λ. The table gives it in %, for the mean permittivity.

| Wavelength (nm) | 50 nm | 200 nm | 1000 nm |
| --- | --- | --- | --- |
| 193 | 51.1 | 12.7 | 0.0 |
| 248 | 81.8 | 93.4 | 83.0 |
| 355 | 78.5 | 95.6 | 83.1 |
| 405 | 80.6 | 81.3 | 98.2 |
| 486 | 84.1 | 84.1 | 84.2 |
| 589 | 87.8 | 98.0 | 80.6 |
| 656 | 89.6 | 99.9 | 97.4 |
| 1064 | 95.4 | 82.6 | 100.0 |
| 1550 | 97.7 | 82.5 | 99.4 |
| 2500 | 99.1 | 89.5 | 88.6 |

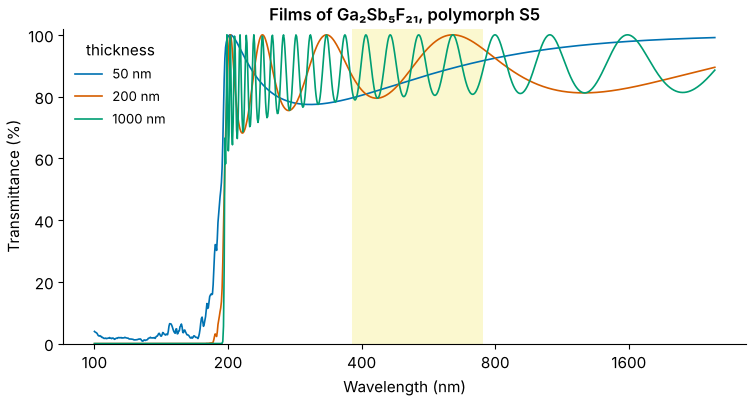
The transmittance of free-standing films of fine grains, with their interference fringes, moved up by 0.93 eV to HSE06's gap. Yellow marks the visible range.

#### Refractive index

Under the gap the principal indices are the roots of the tensor's eigenvalues, and the birefringence is the greatest less the least. The lattice's part, which lowers the index in the infrared, is left out.

| Wavelength (nm) | Least | Middle | Greatest | Mean | Birefringence |
| --- | --- | --- | --- | --- | --- |
| 248 | 1.697 | 1.791 | 1.818 | 1.769 | 0.121 |
| 355 | 1.609 | 1.670 | 1.687 | 1.655 | 0.078 |
| 405 | 1.594 | 1.651 | 1.666 | 1.637 | 0.072 |
| 486 | 1.580 | 1.633 | 1.647 | 1.620 | 0.067 |
| 589 | 1.571 | 1.621 | 1.634 | 1.609 | 0.064 |
| 656 | 1.567 | 1.616 | 1.629 | 1.604 | 0.062 |
| 1064 | 1.557 | 1.604 | 1.617 | 1.593 | 0.059 |
| 1550 | 1.555 | 1.601 | 1.613 | 1.589 | 0.058 |
| 2500 | 1.553 | 1.599 | 1.611 | 1.587 | 0.058 |
| 5000 | 1.552 | 1.598 | 1.610 | 1.587 | 0.058 |

The Abbe number is (n₅₈₉ − 1)/(n₄₈₆ − n₆₅₆) = 0.6086/0.01598 = 38. Infrared phonons and excitons, which are missing, would both lower it.

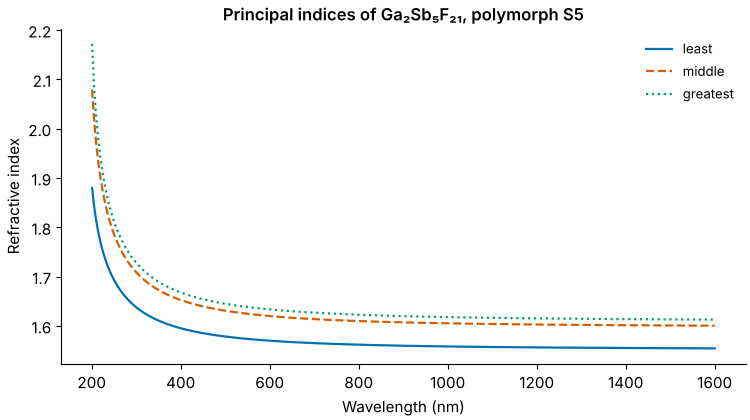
The three principal refractive indices where the crystal doesn't absorb by direct transitions, moved up by 0.93 eV to HSE06's gap. The lattice's part is left out.

Up to 4.70 eV the mean permittivity fits Sellmeier's form n² = 1.5624 + 0.9547 λ²/(λ² − 0.02396), with λ in µm, and misses by 3.1e-04 as a root mean square. From it come the group index, n − λ dn/dλ, and the dispersion of the group velocity, λ³/(2πc²) d²n/dλ². The lattice's part, which turns the dispersion negative in the infrared, is left out.

| Wavelength (nm) | Index | Group index | Dispersion (fs²/mm) |
| --- | --- | --- | --- |
| 355 | 1.656 | 1.823 | 403 |
| 405 | 1.637 | 1.754 | 303 |
| 486 | 1.620 | 1.694 | 217 |
| 589 | 1.609 | 1.656 | 161 |
| 656 | 1.604 | 1.641 | 139 |
| 1064 | 1.593 | 1.606 | 77 |
| 1550 | 1.590 | 1.596 | 51 |
| 2500 | 1.588 | 1.590 | 31 |

#### Excitons

The gap is indirect, so this is the exciton between the two band edges, and not the one that light makes directly. The band structure's run gave the edges' curvatures along x, y and z, as inverse masses in units of the free electron's: 0.168, 0.115, 0.346 for holes and 0.950, 0.493, 0.808 for electrons. Their means are 0.210 and 0.750, so the reduced mass is μ = 1/(0.210 + 0.750) = 1.042. With the electronic permittivity ε = 2.52, the hydrogen model binds an exciton by 13.606 eV × μ/ε² = 2237 meV, at a radius of 0.529 Å × ε/μ = 1.3 Å. That radius is under 8 Å, the least at which the model is trusted here, so the number only says that the exciton is tightly bound.

#### Error bars

Each value was found again from the coarser mesh's spectrum, and with the gap raised by its own error bar. Its error bar is the root of the sum of the two changes' squares. That covers the sampling of the Brillouin zone alone. The last column has each value with r²SCAN+rVV10's own gap, and so shows how much it hangs on the functional. Neither covers excitons, local fields or the lattice's motion.

|  | Finer mesh | Coarser mesh | Gap raised by its error bar | ± | With no shift |
| --- | --- | --- | --- | --- | --- |
| Mean electronic permittivity after the shift | 2.517 | 2.524 | 2.516 | 0.008 | 2.662 |
| Least principal permittivity | 2.409 | 2.416 | 2.408 | 0.008 | 2.535 |
| Greatest principal permittivity | 2.590 | 2.597 | 2.589 | 0.007 | 2.749 |
| Mean index at 589 nm | 1.6086 | 1.6111 | 1.6081 | 0.0026 | 1.6628 |
| Birefringence at 589 nm without local fields | 0.0637 | 0.0635 | 0.0636 | 0.0003 | 0.0755 |
| Abbe number | 38.1 | 38.0 | 38.2 | 0.1 | 28.7 |
| Energy at which absorption first reaches 1 per µm (eV) | 6.323 | 6.327 | 6.333 | 0.010 | 5.396 |
| Absorption 0.5 eV above the least direct gap (1/µm) | 29.25 | 28.13 | 28.99 | 1.15 | 24.84 |
| Absorption 1 eV above the least direct gap (1/µm) | 73.36 | 78.84 | 71.99 | 5.65 | 62.35 |
| Reflectance at 589 nm (%) | 5.45 | 5.48 | 5.44 | 0.04 | 6.20 |

The error bar of HSE06's gaps is the 0.0088 eV between its two meshes, and covers the mesh alone.

#### Limits

The least gap is 0.13 eV under the least direct one, and absorption between the two, which needs a phonon, is left out.

The shift rests on HSE06. Another hybrid can give another gap, which the error bars don't cover.

The exciton's radius is too small for the hydrogen model, so its binding is only a rough size.

Local fields differ between the axes, so they can change the birefringence by far more than its error bar here. A self-consistent response to a field includes them, and this spectrum doesn't.

```

mean index at 589 nm: 1.648, not 1.609 (2% more)
local fields are still left out, and the other values, tables and pictures keep the first bands
wall time: 628 s on 16 CPU cores (Intel(R) Xeon(R) Processor)
```

Further known sources of error: the limited number of empty bands.

## Carrier masses of Ga2Sb5F21 (S5)

The bands are VASP's, in r²SCAN, with a Hubbard U where the polymorph has one.

The values are those of state S5, which stands for the polymorph.

### The bands

The cell, in Å, is the one relaxed in r²SCAN+rVV10, with 28 atoms. Tensors below are in its Cartesian frame, directions in square brackets are the nearest short multiples of its vectors, within 8°, and k-points are fractions of its reciprocal vectors.

```
    4.7781    -0.0437    -0.0135
   -0.0082     7.3513    -0.0329
    0.0188     1.4637    11.7070
```

The density was found in r²SCAN without spin–orbit coupling, in VASP, with plane waves to 500 eV on a 6×4×3 mesh. rVV10, which serves the forces, is left out.

VASP printed these iterations, with the energy, its change and the residuals:

```
       N       E                     dE             d eps       ncg     rms          rms(c)
DAV:   1    -0.288863694456E+03   -0.28886E+03   -0.62025E+00 21486   0.382E+01    0.372E+00
DAV:   2    -0.288609231598E+03    0.25446E+00   -0.13494E+00 22197   0.215E+01    0.130E+00
DAV:   3    -0.288616703956E+03   -0.74724E-02   -0.29825E-01 22152   0.641E+00    0.113E+00
DAV:   4    -0.288620212279E+03   -0.35083E-02   -0.46562E-02 22449   0.212E+00    0.112E+00
DAV:   5    -0.288621146683E+03   -0.93440E-03   -0.13078E-02 22467   0.780E-01    0.120E+00
DAV:   6    -0.288621606773E+03   -0.46009E-03   -0.45038E-03 18858   0.562E-01    0.177E+00
DAV:   7    -0.288619528343E+03    0.20784E-02   -0.16838E-02 21477   0.197E+00    0.217E-01
DAV:   8    -0.288620023188E+03   -0.49485E-03   -0.58118E-03 21027   0.553E-01    0.146E-01
DAV:   9    -0.288620174022E+03   -0.15083E-03   -0.15345E-03 16239   0.195E-01    0.282E-01
DAV:  10    -0.288620265467E+03   -0.91446E-04   -0.49905E-04 12225   0.293E-01    0.428E-01
DAV:  11    -0.288620572335E+03   -0.30687E-03   -0.16685E-03 18156   0.336E-01    0.612E-01
DAV:  12    -0.288620374389E+03    0.19795E-03   -0.17778E-04 11100   0.215E-01    0.426E-01
DAV:  13    -0.288619958684E+03    0.41571E-03   -0.40020E-04 14178   0.193E-01    0.206E-01
DAV:  14    -0.288619815951E+03    0.14273E-03   -0.11592E-04 10650   0.157E-01    0.136E-01
DAV:  15    -0.288619702986E+03    0.11297E-03   -0.73432E-05 10209   0.172E-01    0.467E-02
DAV:  16    -0.288619694298E+03    0.86886E-05   -0.40392E-05  9462   0.105E-01    0.307E-02
DAV:  17    -0.288619686476E+03    0.78221E-05   -0.28145E-05  9462   0.112E-01    0.225E-02
DAV:  18    -0.288619658178E+03    0.28298E-04   -0.25358E-05  9462   0.909E-02    0.445E-03
DAV:  19    -0.288619645520E+03    0.12658E-04   -0.21502E-05  9462   0.967E-02    0.118E-02
DAV:  20    -0.288619643466E+03    0.20545E-05   -0.17769E-05  9462   0.739E-02
   1 F= -.28861964E+03 E0= -.28861964E+03  d E =-.334409E-32
```

Transport needs the bands' slopes within a few kT of each edge, which a uniform mesh smooths over where a valley is narrow. So the levels were found on an 8×6×4 mesh, and its spacing was then halved, up to three times, wherever a band bends sharply near an edge. That gave 165 distinct k-points, 100 of them on the uniform mesh. 5 valence and 7 conduction bands come within 1.2 eV of the edges, and BoltzTraP2 fitted each by a Fourier series that reaches 87 Å in real space. The density, the levels and the fit took 1229 s on 60 CPUs (Intel Xeon).

These are the levels in eV that VASP returned at the 160 k-points that come nearest to either edge, with the nearest first. V1 is the highest valence level and C1 the lowest conduction level.

| k | V3 | V2 | V1 | C1 | C2 | C3 |
| --- | --- | --- | --- | --- | --- | --- |
| (0, 0.5, 0) | −0.2548 | −0.1672 | −0.0417 | 5.3592 | 5.9586 | 5.9900 |
| (0.5, 0, 0.5) | −0.1662 | −0.0649 | 0.1098 | 5.7193 | 6.1697 | 6.2441 |
| (0.5, 0.167, 0.5) | −0.1527 | −0.0507 | 0.0998 | 5.7468 | 6.1500 | 6.2143 |
| (0, 0.417, 0) | −0.2784 | −0.1502 | −0.0453 | 5.3696 | 5.8366 | 6.0397 |
| (0, 0.5, 0.125) | −0.2579 | −0.1794 | −0.0341 | 5.3727 | 5.9499 | 5.9910 |
| (0.375, −0.167, 0.5) | −0.2268 | −0.0513 | 0.0950 | 5.8080 | 6.0035 | 6.1629 |
| (0.375, 0, 0.5) | −0.2390 | −0.0757 | 0.0936 | 5.7572 | 5.9758 | 6.2727 |
| (0, 0.417, −0.125) | −0.3026 | −0.1532 | −0.0305 | 5.3769 | 5.8245 | 6.0603 |
| (0.5, 0.167, −0.25) | −0.1090 | −0.0557 | 0.0897 | 5.7949 | 6.1124 | 6.1657 |
| (0.5, 0, 0.25) | −0.1092 | −0.0594 | 0.0861 | 5.7240 | 6.2003 | 6.2412 |
| (0.062, 0.5, 0) | −0.2477 | −0.1606 | −0.0397 | 5.3832 | 5.9581 | 5.9861 |
| (0.375, −0.167, 0.25) | −0.1831 | −0.0576 | 0.0852 | 5.7964 | 6.0347 | 6.1624 |
| (0.062, 0.417, 0) | −0.2641 | −0.1543 | −0.0451 | 5.3840 | 5.8425 | 6.0447 |
| (0, 0, 0.5) | −0.3772 | −0.1522 | 0.0072 | 5.3875 | 5.7969 | 5.8570 |
| (0, 0, 0.375) | −0.3799 | −0.1492 | −0.0008 | 5.3875 | 5.7664 | 5.8598 |
| (0, 0, 0) | −0.4068 | −0.1122 | −0.0730 | 5.3876 | 5.6374 | 5.8862 |
| (0, 0, 0.25) | −0.3877 | −0.1403 | −0.0231 | 5.3876 | 5.7054 | 5.8691 |
| (0, 0, 0.125) | −0.3993 | −0.1252 | −0.0532 | 5.3876 | 5.6558 | 5.8807 |
| (0, 0.083, −0.125) | −0.4086 | −0.1195 | −0.0489 | 5.3886 | 5.6549 | 5.8660 |
| (0, 0.417, 0.125) | −0.2612 | −0.1737 | −0.0423 | 5.3913 | 5.8321 | 6.0386 |
| (0, 0.083, −0.25) | −0.3999 | −0.1346 | −0.0176 | 5.3917 | 5.6877 | 5.8635 |
| (0.062, 0.417, −0.125) | −0.2854 | −0.1564 | −0.0328 | 5.3921 | 5.8293 | 6.0579 |
| (0.5, 0.333, 0.5) | −0.1287 | −0.0166 | 0.0764 | 5.8181 | 6.0386 | 6.1442 |
| (0.375, 0.167, 0.5) | −0.1999 | −0.0854 | 0.0752 | 5.7427 | 5.9811 | 6.2082 |
| (0.375, −0.333, 0.5) | −0.1840 | −0.0270 | 0.0749 | 5.8460 | 5.9914 | 6.1042 |
| (0.5, 0.333, −0.25) | −0.0985 | −0.0241 | 0.0747 | 5.8812 | 6.0265 | 6.0663 |
| (0.375, −0.333, 0.25) | −0.1595 | −0.0321 | 0.0745 | 5.8782 | 6.0019 | 6.0721 |
| (0, 0.333, 0) | −0.3217 | −0.1240 | −0.0553 | 5.3946 | 5.7233 | 5.9799 |
| (0.062, 0.5, −0.125) | −0.2448 | −0.1754 | −0.0341 | 5.3959 | 5.9446 | 5.9868 |
| (0.062, 0.5, 0.125) | −0.2567 | −0.1704 | −0.0303 | 5.3969 | 5.9551 | 5.9895 |
| (0, 0.333, −0.125) | −0.3559 | −0.1299 | −0.0320 | 5.3974 | 5.7116 | 5.9952 |
| (0, 0.083, −0.375) | −0.3889 | −0.1458 | 0.0026 | 5.3983 | 5.7312 | 5.8705 |
| (0.375, 0, 0.25) | −0.1720 | −0.0781 | 0.0705 | 5.6898 | 6.0555 | 6.3445 |
| (0.062, 0.333, 0) | −0.3086 | −0.1311 | −0.0558 | 5.3995 | 5.7342 | 5.9985 |
| (0.5, 0.167, 0.25) | −0.1016 | −0.0322 | 0.0681 | 5.7398 | 6.1604 | 6.2605 |
| (0.062, −0.417, 0) | −0.2761 | −0.1355 | −0.0413 | 5.4014 | 5.8423 | 6.0299 |
| (0.25, −0.167, 0.5) | −0.3484 | −0.0870 | 0.0668 | 5.7236 | 5.9104 | 6.0187 |
| (0, 0.083, 0.5) | −0.3802 | −0.1523 | 0.0073 | 5.4035 | 5.7799 | 5.8621 |
| (0.375, 0, −0.25) | −0.1839 | −0.0550 | 0.0646 | 5.7399 | 6.0529 | 6.2210 |
| (0.062, 0.333, −0.125) | −0.3417 | −0.1337 | −0.0358 | 5.4051 | 5.7224 | 6.0054 |
| (0.062, 0.417, 0.125) | −0.2492 | −0.1786 | −0.0406 | 5.4053 | 5.8413 | 6.0505 |
| (0.062, 0, 0.125) | −0.3978 | −0.1260 | −0.0467 | 5.4061 | 5.6637 | 5.9092 |
| (0, 0.083, 0.375) | −0.3755 | −0.1529 | −0.0038 | 5.4069 | 5.7776 | 5.8550 |
| (0.062, 0, 0.25) | −0.3873 | −0.1407 | −0.0174 | 5.4077 | 5.7101 | 5.9012 |
| (0.062, 0, −0.25) | −0.3855 | −0.1323 | −0.0219 | 5.4079 | 5.7147 | 5.8844 |
| (0, 0.5, 0.25) | −0.2662 | −0.2049 | −0.0196 | 5.4081 | 5.9301 | 5.9919 |
| (0, 0.083, 0.25) | −0.3766 | −0.1456 | −0.0274 | 5.4083 | 5.7040 | 5.8836 |
| (0.062, −0.083, 0.125) | −0.4042 | −0.1179 | −0.0393 | 5.4084 | 5.6775 | 5.8865 |
| (0.5, 0.5, 0.5) | −0.1173 | 0.0053 | 0.0602 | 5.9065 | 5.9108 | 6.1159 |
| (0, 0.167, 0) | −0.3902 | −0.1025 | −0.0743 | 5.4089 | 5.6385 | 5.8819 |
| (0.062, 0, 0.375) | −0.3799 | −0.1478 | 0.0037 | 5.4089 | 5.7702 | 5.8898 |
| (0.375, 0.167, −0.25) | −0.1623 | −0.0720 | 0.0597 | 5.7651 | 5.9787 | 6.1681 |
| (0.062, 0, −0.375) | −0.3788 | −0.1435 | 0.0017 | 5.4097 | 5.7724 | 5.8764 |
| (0.062, 0, 0.5) | −0.3769 | −0.1486 | 0.0108 | 5.4098 | 5.8023 | 5.8785 |
| (0.375, −0.167, −0.25) | −0.1689 | −0.0291 | 0.0587 | 5.7994 | 6.0491 | 6.1654 |
| (0, 0.417, −0.25) | −0.3268 | −0.1689 | −0.0130 | 5.4110 | 5.8024 | 6.0909 |
| (0.062, −0.083, 0.25) | −0.3968 | −0.1325 | −0.0087 | 5.4111 | 5.7074 | 5.8911 |
| (0, 0.25, −0.125) | −0.3977 | −0.1171 | −0.0371 | 5.4120 | 5.6501 | 5.9221 |
| (0.25, 0, 0.5) | −0.3636 | −0.1068 | 0.0565 | 5.6936 | 5.8552 | 6.0432 |
| (0, 0.25, 0) | −0.3626 | −0.1060 | −0.0677 | 5.4136 | 5.6567 | 5.9156 |
| (0.25, −0.167, 0.25) | −0.3312 | −0.0863 | 0.0548 | 5.6718 | 5.8936 | 6.1052 |
| (0.062, 0.25, 0) | −0.3540 | −0.1131 | −0.0676 | 5.4148 | 5.6652 | 5.9438 |
| (0.375, 0.333, 0.5) | −0.1445 | −0.0710 | 0.0525 | 5.7959 | 5.9894 | 6.0757 |
| (0.25, −0.333, 0.5) | −0.2845 | −0.0796 | 0.0522 | 5.7847 | 5.8581 | 6.0561 |
| (0.062, 0.25, −0.125) | −0.3906 | −0.1192 | −0.0415 | 5.4171 | 5.6603 | 5.9405 |
| (0, 0.167, −0.25) | −0.4131 | −0.1311 | −0.0120 | 5.4176 | 5.6502 | 5.8887 |
| (0.062, −0.083, 0.375) | −0.3864 | −0.1416 | 0.0106 | 5.4178 | 5.7446 | 5.9079 |
| (0.25, −0.333, 0.25) | −0.2711 | −0.0742 | 0.0496 | 5.7391 | 5.8896 | 6.0869 |
| (0.5, 0.5, 0.25) | −0.0890 | 0.0090 | 0.0495 | 5.9161 | 5.9315 | 6.0876 |
| (0.375, 0.5, 0.5) | −0.1448 | −0.0302 | 0.0484 | 5.8769 | 5.9163 | 6.0969 |
| (0.5, 0.333, 0.25) | −0.0914 | 0.0025 | 0.0478 | 5.8286 | 6.0227 | 6.1652 |
| (0.062, −0.417, −0.125) | −0.2590 | −0.1559 | −0.0401 | 5.4220 | 5.8354 | 6.0238 |
| (0.5, 0.333, 0) | −0.0570 | −0.0107 | 0.0454 | 5.8970 | 6.0272 | 6.0556 |
| (0.375, 0.333, −0.25) | −0.1091 | −0.0726 | 0.0453 | 5.8464 | 5.9393 | 6.0453 |
| (0.062, −0.083, 0.5) | −0.3777 | −0.1456 | 0.0144 | 5.4238 | 5.7797 | 5.9118 |
| (0, 0.333, 0.125) | −0.3001 | −0.1475 | −0.0520 | 5.4250 | 5.7162 | 5.9843 |
| (0.375, 0.167, 0.25) | −0.1289 | −0.0830 | 0.0435 | 5.6657 | 6.0530 | 6.2928 |
| (0.5, 0.167, 0) | −0.0636 | −0.0219 | 0.0435 | 5.7831 | 6.1502 | 6.1800 |
| (0.062, 0.417, −0.25) | −0.3079 | −0.1722 | −0.0163 | 5.4270 | 5.8076 | 6.0818 |
| (0.375, −0.333, 0) | −0.1101 | −0.0178 | 0.0416 | 5.9130 | 5.9857 | 6.0830 |
| (0.062, −0.083, −0.375) | −0.3726 | −0.1436 | 0.0022 | 5.4277 | 5.7809 | 5.8905 |
| (0.375, −0.333, −0.25) | −0.1364 | −0.0083 | 0.0413 | 5.8693 | 5.9827 | 6.1048 |
| (0.375, 0.5, 0.25) | −0.1253 | −0.0220 | 0.0412 | 5.8755 | 5.9302 | 6.0654 |
| (0.062, −0.083, −0.25) | −0.3727 | −0.1337 | −0.0233 | 5.4285 | 5.7249 | 5.8950 |
| (0.375, −0.167, 0) | −0.1260 | −0.0307 | 0.0399 | 5.7896 | 6.0749 | 6.2040 |
| (0.062, −0.333, 0) | −0.3177 | −0.1087 | −0.0494 | 5.4298 | 5.7373 | 5.9724 |
| (0.062, 0.5, −0.25) | −0.2470 | −0.2057 | −0.0199 | 5.4304 | 5.9239 | 5.9882 |
| (0.5, 0, 0) | −0.0694 | −0.0181 | 0.0373 | 5.7284 | 6.2153 | 6.2672 |
| (0.062, 0.5, 0.25) | −0.2700 | −0.1921 | −0.0155 | 5.4319 | 5.9402 | 5.9932 |
| (0.5, 0.5, 0) | −0.0565 | 0.0093 | 0.0364 | 5.9244 | 5.9723 | 6.0493 |
| (0.25, 0.167, 0.5) | −0.3391 | −0.1230 | 0.0358 | 5.7286 | 5.7764 | 6.0322 |
| (0, 0.333, −0.25) | −0.3868 | −0.1450 | −0.0090 | 5.4338 | 5.6851 | 6.0237 |
| (0, 0.417, 0.25) | −0.2575 | −0.2095 | −0.0267 | 5.4339 | 5.8157 | 6.0442 |
| (0.25, 0, 0.25) | −0.3287 | −0.1064 | 0.0321 | 5.6221 | 5.8309 | 6.2043 |
| (0.125, −0.167, 0.5) | −0.3774 | −0.1285 | 0.0311 | 5.5246 | 5.7789 | 6.0066 |
| (0.375, 0.5, −0.25) | −0.1072 | −0.0230 | 0.0298 | 5.8767 | 5.9514 | 6.0424 |
| (0.125, 0.333, 0) | −0.2772 | −0.1283 | −0.0512 | 5.4418 | 5.7672 | 6.0250 |
| (0.375, 0.333, 0.25) | −0.1064 | −0.0522 | 0.0253 | 5.7493 | 5.9793 | 6.1519 |
| (0.25, 0.5, 0.5) | −0.2072 | −0.1156 | 0.0237 | 5.7486 | 5.9303 | 6.0095 |
| (0.25, −0.167, −0.25) | −0.2879 | −0.0644 | 0.0236 | 5.6988 | 5.9133 | 6.0246 |
| (0.125, 0.167, 0) | −0.3653 | −0.1007 | −0.0691 | 5.4458 | 5.6802 | 5.9739 |
| (0.125, −0.333, 0.5) | −0.3560 | −0.1386 | 0.0229 | 5.6345 | 5.6926 | 6.0574 |
| (0.25, 0, −0.25) | −0.3247 | −0.0830 | 0.0219 | 5.6282 | 5.9247 | 6.0298 |
| (0.125, 0, 0.5) | −0.3755 | −0.1386 | 0.0212 | 5.4742 | 5.8257 | 5.9241 |
| (0.062, 0.417, 0.25) | −0.2443 | −0.2164 | −0.0257 | 5.4479 | 5.8304 | 6.0563 |
| (0, 0.5, 0.375) | −0.2765 | −0.2265 | −0.0081 | 5.4486 | 5.9086 | 5.9926 |
| (0, 0.167, 0.25) | −0.3639 | −0.1504 | −0.0308 | 5.4501 | 5.6834 | 5.8937 |
| (0.25, 0.333, 0.5) | −0.2378 | −0.1393 | 0.0187 | 5.7309 | 5.8494 | 5.9883 |
| (0.125, 0, 0) | −0.3927 | −0.0943 | −0.0631 | 5.4506 | 5.6884 | 5.9700 |
| (0, 0.167, 0.5) | −0.3879 | −0.1535 | 0.0067 | 5.4513 | 5.7206 | 5.8886 |
| (0.125, 0.5, 0) | −0.2275 | −0.1412 | −0.0344 | 5.4526 | 5.9543 | 5.9799 |
| (0.25, 0.167, −0.25) | −0.3097 | −0.0999 | 0.0163 | 5.6261 | 5.8622 | 6.0395 |
| (0.125, −0.333, 0.25) | −0.3616 | −0.1189 | 0.0161 | 5.5330 | 5.7423 | 6.0463 |
| (0.375, 0, 0) | −0.1265 | −0.0312 | 0.0160 | 5.6815 | 6.1392 | 6.2519 |
| (0.25, 0.5, 0.25) | −0.1981 | −0.0953 | 0.0158 | 5.7233 | 5.9230 | 6.0110 |
| (0.125, −0.167, 0.25) | −0.3979 | −0.1167 | 0.0156 | 5.4908 | 5.7363 | 5.9629 |
| (0.375, 0.5, 0) | −0.0875 | −0.0084 | 0.0139 | 5.8793 | 5.9631 | 6.0281 |
| (0.062, −0.333, 0.375) | −0.3912 | −0.1493 | 0.0126 | 5.5205 | 5.6715 | 6.0594 |
| (0.25, −0.333, −0.25) | −0.2240 | −0.0594 | 0.0117 | 5.7674 | 5.8679 | 6.0151 |
| (0, 0.417, −0.375) | −0.3377 | −0.1871 | −0.0029 | 5.4577 | 5.7821 | 6.1101 |
| (0.062, −0.333, 0.5) | −0.3716 | −0.1607 | 0.0102 | 5.5751 | 5.6509 | 6.0407 |
| (0.062, −0.333, −0.125) | −0.2978 | −0.1274 | −0.0483 | 5.4603 | 5.7284 | 5.9716 |
| (0.25, 0.333, −0.25) | −0.2176 | −0.1184 | 0.0082 | 5.6723 | 5.8410 | 6.0470 |
| (0.125, 0.167, 0.5) | −0.3872 | −0.1503 | 0.0077 | 5.5341 | 5.7528 | 5.8877 |
| (0.125, 0, −0.25) | −0.3797 | −0.1184 | −0.0136 | 5.4634 | 5.7502 | 5.9311 |
| (0, 0.25, 0.5) | −0.3941 | −0.1593 | 0.0046 | 5.5307 | 5.6330 | 5.9402 |
| (0.375, 0.333, 0) | −0.0772 | −0.0374 | 0.0045 | 5.7709 | 5.9822 | 6.0881 |
| (0.062, −0.417, 0.375) | −0.3381 | −0.1736 | 0.0043 | 5.4850 | 5.7910 | 6.1023 |
| (0.25, 0.167, 0.25) | −0.2643 | −0.1222 | 0.0041 | 5.6000 | 5.8232 | 6.1763 |
| (0.125, 0, 0.25) | −0.3841 | −0.1339 | −0.0054 | 5.4653 | 5.7262 | 5.9787 |
| (0.062, −0.417, 0.5) | −0.3229 | −0.1887 | 0.0036 | 5.5146 | 5.7825 | 6.0771 |
| (0.125, 0.5, 0.5) | −0.2619 | −0.1998 | 0.0035 | 5.5519 | 5.9170 | 5.9933 |
| (0, 0.333, −0.375) | −0.3956 | −0.1607 | 0.0024 | 5.4943 | 5.6556 | 6.0401 |
| (0.25, −0.333, 0) | −0.2121 | −0.0468 | 0.0021 | 5.7254 | 5.9011 | 6.0230 |
| (0.25, 0.5, −0.25) | −0.1602 | −0.1088 | 0.0020 | 5.7108 | 5.9485 | 5.9726 |
| (0, 0.5, 0.5) | −0.2819 | −0.2342 | −0.0039 | 5.4675 | 5.8985 | 5.9931 |
| (0, 0.333, 0.5) | −0.3758 | −0.1747 | 0.0009 | 5.5478 | 5.6405 | 6.0123 |
| (0.062, 0.25, 0.5) | −0.3932 | −0.1632 | −0.0002 | 5.5513 | 5.6398 | 5.9231 |
| (0.25, −0.167, 0) | −0.2591 | −0.0540 | −0.0009 | 5.6512 | 5.9045 | 6.0813 |
| (0.375, 0.167, 0) | −0.1073 | −0.0309 | −0.0010 | 5.6772 | 6.0798 | 6.2018 |
| (0.062, 0.5, −0.375) | −0.2592 | −0.2266 | −0.0076 | 5.4704 | 5.9064 | 5.9902 |
| (0.125, 0.333, 0.5) | −0.3405 | −0.1743 | −0.0018 | 5.5993 | 5.7065 | 5.9782 |
| (0, 0.417, 0.5) | −0.3239 | −0.2041 | −0.0025 | 5.4886 | 5.7771 | 6.0814 |
| (0.062, 0.333, 0.5) | −0.3666 | −0.1792 | −0.0034 | 5.5572 | 5.6600 | 5.9904 |
| (0.062, 0.417, −0.375) | −0.3199 | −0.1908 | −0.0059 | 5.4745 | 5.7899 | 6.0985 |
| (0.25, 0.333, 0.25) | −0.1752 | −0.1404 | −0.0067 | 5.6403 | 5.8673 | 6.1050 |
| (0.125, 0.5, 0.25) | −0.2582 | −0.1678 | −0.0077 | 5.4995 | 5.9439 | 5.9945 |
| (0, 0.25, 0.375) | −0.3666 | −0.1652 | −0.0096 | 5.5244 | 5.6625 | 5.9081 |
| (0, 0.333, 0.25) | −0.3044 | −0.1767 | −0.0317 | 5.4787 | 5.6979 | 5.9843 |
| (0.125, 0.167, −0.25) | −0.4079 | −0.1244 | −0.0126 | 5.4790 | 5.6974 | 5.9367 |
| (0, 0.333, 0.375) | −0.3377 | −0.1832 | −0.0116 | 5.5333 | 5.6690 | 5.9781 |
| (0.125, −0.167, −0.25) | −0.3500 | −0.1130 | −0.0125 | 5.5249 | 5.7676 | 5.9253 |
| (0.125, 0.333, −0.25) | −0.3381 | −0.1442 | −0.0128 | 5.4940 | 5.7310 | 6.0321 |
| (0.062, 0.25, 0.375) | −0.3636 | −0.1710 | −0.0130 | 5.5376 | 5.6662 | 5.9122 |
| (0.062, 0.333, 0.375) | −0.3282 | −0.1896 | −0.0146 | 5.5366 | 5.6925 | 5.9702 |
| (0.25, 0.5, 0) | −0.1594 | −0.0736 | −0.0148 | 5.6871 | 5.9480 | 5.9771 |
| (0.125, 0.5, −0.25) | −0.2173 | −0.1915 | −0.0162 | 5.4957 | 5.9249 | 5.9833 |
| (0.125, −0.333, −0.25) | −0.2900 | −0.1270 | −0.0162 | 5.5800 | 5.7404 | 5.9842 |
| (0.125, −0.167, 0) | −0.3626 | −0.0797 | −0.0506 | 5.4858 | 5.7329 | 5.9218 |
| (0.125, 0.167, 0.25) | −0.3526 | −0.1522 | −0.0251 | 5.5090 | 5.6792 | 5.9974 |

BoltzTraP2 returned 0.1098 eV for the valence band's top and 5.3593 eV for the conduction band's bottom. Their difference is a gap of 5.249 eV, against 5.213 eV in the run that relaxed the cell, which had rVV10 and other settings. A semilocal gap is too narrow, and a hybrid functional widens it by mixing in exact exchange. In separate runs in our DFT code, the dielectric-dependent hybrid of r²SCAN made this state's gap 2.870 eV wider than r²SCAN did, so for transport the two sides were moved that much further apart. That matters only for carriers that heat excites across it, and leaves the masses as they are.

A series can swing between its points, so 40 further k-points beside the edges were calculated and kept out of the fit:

| k | V1 calculated | V1 fitted | C1 calculated | C1 fitted |
| --- | --- | --- | --- | --- |
| (0.004, −0.012, −0.011) | −0.0729 | −0.0728 | 5.3879 | 5.3879 |
| (−0.02, −0.009, 0.028) | −0.0719 | −0.0713 | 5.3891 | 5.3892 |
| (−0.012, 0.032, −0.071) | −0.0635 | −0.0627 | 5.3876 | 5.3875 |
| (−0.051, 0.059, 0.057) | −0.0686 | −0.0658 | 5.4069 | 5.4065 |
| (0.004, −0.012, 0.239) | −0.0246 | −0.0245 | 5.3867 | 5.3866 |
| (−0.02, −0.009, 0.278) | −0.0169 | −0.0170 | 5.3892 | 5.3891 |
| (−0.012, 0.032, 0.179) | −0.0418 | −0.0422 | 5.3934 | 5.3933 |
| (−0.051, 0.059, 0.307) | −0.0115 | −0.0113 | 5.4133 | 5.4134 |
| (0.004, −0.012, 0.489) | 0.0073 | 0.0072 | 5.3878 | 5.3879 |
| (−0.02, −0.009, −0.472) | 0.0070 | 0.0070 | 5.3899 | 5.3901 |
| (−0.012, 0.032, 0.429) | 0.0042 | 0.0042 | 5.3915 | 5.3917 |
| (−0.051, 0.059, −0.443) | 0.0116 | 0.0115 | 5.4076 | 5.4082 |
| (0.004, 0.322, −0.011) | −0.0559 | −0.0560 | 5.3962 | 5.3963 |
| (−0.02, 0.325, 0.028) | −0.0578 | −0.0573 | 5.4084 | 5.4085 |
| (−0.012, 0.365, −0.071) | −0.0400 | −0.0404 | 5.3859 | 5.3859 |
| (−0.051, 0.392, 0.057) | −0.0471 | −0.0467 | 5.4076 | 5.4075 |
| (0.004, 0.488, −0.011) | −0.0416 | −0.0416 | 5.3594 | 5.3594 |
| (−0.02, 0.491, 0.028) | −0.0414 | −0.0414 | 5.3628 | 5.3628 |
| (−0.012, −0.468, −0.071) | −0.0408 | −0.0409 | 5.3672 | 5.3672 |
| (−0.051, −0.441, 0.057) | −0.0401 | −0.0400 | 5.3759 | 5.3760 |
| (0.379, −0.012, 0.489) | 0.0953 | 0.0953 | 5.7558 | 5.7578 |
| (0.355, −0.009, −0.472) | 0.0887 | 0.0886 | 5.7758 | 5.7644 |
| (0.363, 0.032, 0.429) | 0.0858 | 0.0869 | 5.7312 | 5.7345 |
| (0.324, 0.059, −0.443) | 0.0726 | 0.0734 | 5.7805 | 5.7529 |
| (0.379, −0.178, 0.489) | 0.0953 | 0.0956 | 5.8097 | 5.8106 |
| (0.355, −0.175, −0.472) | 0.0892 | 0.0887 | 5.8212 | 5.8108 |
| (0.363, −0.135, 0.429) | 0.0957 | 0.0970 | 5.7982 | 5.7940 |
| (0.324, −0.108, −0.443) | 0.0818 | 0.0814 | 5.8071 | 5.7803 |
| (−0.496, −0.012, 0.489) | 0.1097 | 0.1097 | 5.7197 | 5.7197 |
| (0.48, −0.009, −0.472) | 0.1090 | 0.1092 | 5.7216 | 5.7226 |
| (0.488, 0.032, 0.429) | 0.1064 | 0.1071 | 5.7165 | 5.7167 |
| (0.449, 0.059, −0.443) | 0.1035 | 0.1046 | 5.7332 | 5.7337 |
| (−0.496, 0.155, 0.489) | 0.1009 | 0.1007 | 5.7427 | 5.7434 |
| (0.48, 0.158, −0.472) | 0.0998 | 0.1003 | 5.7454 | 5.7444 |
| (0.488, 0.199, 0.429) | 0.0895 | 0.0887 | 5.7447 | 5.7403 |
| (0.449, 0.226, −0.443) | 0.0868 | 0.0882 | 5.7727 | 5.7710 |
| (−0.496, 0.155, −0.261) | 0.0918 | 0.0921 | 5.7868 | 5.7876 |
| (0.48, 0.158, −0.222) | 0.0833 | 0.0815 | 5.7909 | 5.7889 |
| (0.488, 0.199, −0.321) | 0.0932 | 0.0952 | 5.7969 | 5.7975 |
| (0.449, 0.226, −0.193) | 0.0694 | 0.0663 | 5.8233 | 5.8192 |

Over all the bands, weighted by how near each level is to its edge, the root mean square miss is 1.4 meV. The series doesn't overshoot the calculated edges.

### Valleys and band edges

A valley is a minimum of a band's distance from the gap. Minima with a barrier of under 15 meV between them count as one valley, which is placed at a point of symmetry if it holds one, and its depth is that of its lowest point. These lie within 0.3 eV of their edge. Copies are those that symmetry makes, less any that are joined in that way, and more copies or bands hold more carriers at the same energy.

| Carriers | k | Depth (eV) | Copies | Bands |
| --- | --- | --- | --- | --- |
| holes | (0.5, 0, 0.5) | 0.000 | 1 | 1 |
| holes | (0.5, 0.5, 0) | 0.097 | 1 | 1 |
| holes | (0.5, 0.5, 0) | 0.165 | 1 | 1 |
| electrons | (0, 0.5, 0) | 0.000 | 1 | 1 |
| electrons | (0, 0, 0.5) | 0.026 | 1 | 1 |
| electrons | (0.012, 0.292, −0.472) | 0.259 | 2 | 1 |

The highest valence band is 0.18 eV wide among the calculated points, and the lowest conduction band 0.57 eV.

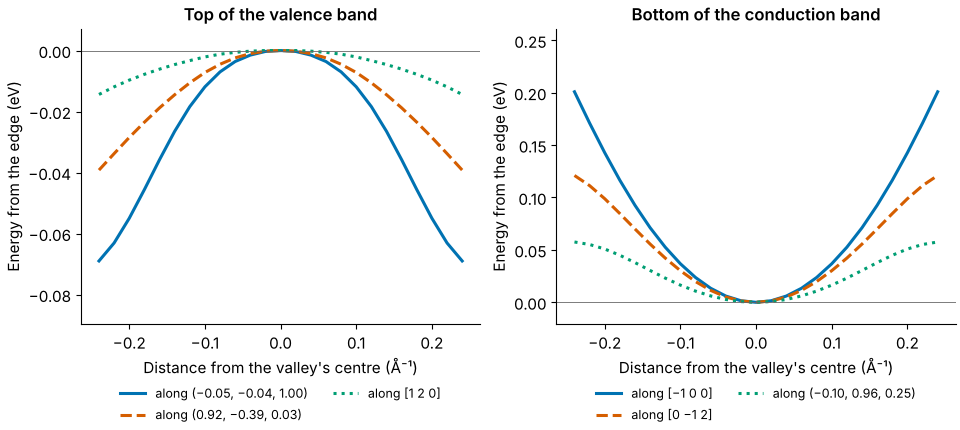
The interpolated bands of Ga2Sb5F21 (S5) near each edge, in r²SCAN, along the three principal axes of that side's conductivity. Thick lines are the band at the edge, and thin ones any of the next three that come into view. The two panels have their own scales.

The band at the holes' edge, in eV from that edge, through k = (0.5, 0, 0.5):

| Distance (Å⁻¹) | Along (−0.05, −0.04, 1.00) | Along (0.92, −0.39, 0.03) | Along [1 2 0] |
| --- | --- | --- | --- |
| −0.24 | −0.0690 | −0.0392 | −0.0144 |
| −0.22 | −0.0631 | −0.0338 | −0.0119 |
| −0.20 | −0.0550 | −0.0285 | −0.0097 |
| −0.18 | −0.0456 | −0.0235 | −0.0078 |
| −0.16 | −0.0358 | −0.0188 | −0.0061 |
| −0.14 | −0.0265 | −0.0145 | −0.0046 |
| −0.12 | −0.0184 | −0.0106 | −0.0033 |
| −0.10 | −0.0119 | −0.0072 | −0.0021 |
| −0.08 | −0.0070 | −0.0045 | −0.0012 |
| −0.06 | −0.0036 | −0.0024 | −0.0006 |
| −0.04 | −0.0015 | −0.0010 | −0.0002 |
| −0.02 | −0.0003 | −0.0002 | 0.0000 |
| 0.00 | 0.0000 | 0.0000 | 0.0000 |
| 0.02 | −0.0003 | −0.0002 | 0.0000 |
| 0.04 | −0.0015 | −0.0010 | −0.0002 |
| 0.06 | −0.0036 | −0.0024 | −0.0006 |
| 0.08 | −0.0070 | −0.0045 | −0.0012 |
| 0.10 | −0.0119 | −0.0072 | −0.0021 |
| 0.12 | −0.0184 | −0.0106 | −0.0033 |
| 0.14 | −0.0265 | −0.0145 | −0.0046 |
| 0.16 | −0.0358 | −0.0188 | −0.0061 |
| 0.18 | −0.0456 | −0.0235 | −0.0078 |
| 0.20 | −0.0550 | −0.0285 | −0.0097 |
| 0.22 | −0.0631 | −0.0338 | −0.0119 |
| 0.24 | −0.0690 | −0.0392 | −0.0144 |

Its rise is its mean move away from the gap at ±0.04 Å⁻¹, and a parabola has m/mₑ = 3.81 eV Å² × k² over that rise. These masses are the fitted series' at this one point, and the next section's average over all the warm carriers. A rise that is smaller than the fit's miss of 1.4 meV gives only a rough one.

| Along | Rise (meV) | Mass (mₑ) |
| --- | --- | --- |
| (−0.05, −0.04, 1.00) | 1.50 | 4.1 |
| (0.92, −0.39, 0.03) | 1.00 | 6.1 |
| [1 2 0] | 0.20 | flat |

The band at the electrons' edge, in eV from that edge, through k = (0, 0.5, 0):

| Distance (Å⁻¹) | Along [−1 0 0] | Along [0 −1 2] | Along (−0.10, 0.96, 0.25) |
| --- | --- | --- | --- |
| −0.24 | 0.2009 | 0.1210 | 0.0575 |
| −0.22 | 0.1710 | 0.1113 | 0.0551 |
| −0.20 | 0.1427 | 0.0988 | 0.0508 |
| −0.18 | 0.1164 | 0.0846 | 0.0448 |
| −0.16 | 0.0925 | 0.0699 | 0.0378 |
| −0.14 | 0.0711 | 0.0555 | 0.0303 |
| −0.12 | 0.0525 | 0.0421 | 0.0230 |
| −0.10 | 0.0367 | 0.0301 | 0.0163 |
| −0.08 | 0.0236 | 0.0197 | 0.0106 |
| −0.06 | 0.0133 | 0.0113 | 0.0060 |
| −0.04 | 0.0059 | 0.0050 | 0.0026 |
| −0.02 | 0.0014 | 0.0012 | 0.0006 |
| 0.00 | −0.0001 | −0.0001 | −0.0001 |
| 0.02 | 0.0014 | 0.0012 | 0.0006 |
| 0.04 | 0.0059 | 0.0050 | 0.0026 |
| 0.06 | 0.0133 | 0.0113 | 0.0060 |
| 0.08 | 0.0236 | 0.0197 | 0.0106 |
| 0.10 | 0.0367 | 0.0301 | 0.0163 |
| 0.12 | 0.0525 | 0.0421 | 0.0230 |
| 0.14 | 0.0711 | 0.0555 | 0.0303 |
| 0.16 | 0.0925 | 0.0699 | 0.0378 |
| 0.18 | 0.1164 | 0.0846 | 0.0448 |
| 0.20 | 0.1427 | 0.0988 | 0.0508 |
| 0.22 | 0.1710 | 0.1113 | 0.0551 |
| 0.24 | 0.2009 | 0.1210 | 0.0575 |

Its rises and masses are found in the same way.

| Along | Rise (meV) | Mass (mₑ) |
| --- | --- | --- |
| [−1 0 0] | 6.00 | 1.0 |
| [0 −1 2] | 5.10 | 1.2 |
| (−0.10, 0.96, 0.25) | 2.70 | 2.3 |

### Effective masses

The mass that counts for conduction averages over every valley and band that the carriers occupy. With one time τ between collisions, σ = ne²τ/m, so the calculated σ/τ and n give the tensor 1/m without any knowledge of τ.

For holes at 300 K, BoltzTraP2 returned these densities and conductivities, with σ/τ in 10¹⁶ S/(m s):

| Fermi level into the band (eV) | Holes per cm³ | xx | xy | xz | yy | yz | zz |
| --- | --- | --- | --- | --- | --- | --- | --- |
| −0.270 | 1.29×10¹⁶ | 0.0040 | −0.0008 | −0.0003 | 0.0024 | −0.0003 | 0.0093 |
| −0.250 | 2.79×10¹⁶ | 0.0087 | −0.0018 | −0.0006 | 0.0052 | −0.0007 | 0.0201 |
| −0.230 | 6.06×10¹⁶ | 0.0188 | −0.0039 | −0.0013 | 0.0112 | −0.0015 | 0.0436 |
| −0.210 | 1.31×10¹⁷ | 0.0408 | −0.0084 | −0.0028 | 0.0243 | −0.0033 | 0.0945 |
| −0.190 | 2.85×10¹⁷ | 0.0884 | −0.0182 | −0.0061 | 0.0527 | −0.0072 | 0.2049 |
| −0.170 | 6.17×10¹⁷ | 0.1915 | −0.0394 | −0.0133 | 0.1143 | −0.0157 | 0.4440 |
| −0.150 | 1.34×10¹⁸ | 0.4149 | −0.0852 | −0.0287 | 0.2475 | −0.0339 | 0.9617 |
| −0.130 | 2.89×10¹⁸ | 0.8980 | −0.1843 | −0.0621 | 0.5355 | −0.0733 | 2.0814 |
| −0.110 | 6.25×10¹⁸ | 1.9404 | −0.3976 | −0.1341 | 1.1565 | −0.1575 | 4.4961 |
| −0.090 | 1.35×10¹⁹ | 4.1776 | −0.8527 | −0.2878 | 2.4868 | −0.3352 | 9.6739 |
| −0.070 | 2.89×10¹⁹ | 8.9259 | −1.8070 | −0.6112 | 5.2992 | −0.6987 | 20.6414 |
| −0.050 | 6.11×10¹⁹ | 18.7759 | −3.7358 | −1.2691 | 11.0845 | −1.3934 | 43.2931 |

Between those rows, the 1.0×10¹⁷ holes per cm³ of a net doping of 10¹⁷ have this σ/τ, in the same unit:

```
    0.031045    -0.006388    -0.002151
   -0.006388     0.018526    -0.002546
   -0.002151    -0.002546     0.072009
```

Dividing by ne²/mₑ = 0.2818, also in that unit, gives 1/m in 1/mₑ:

```
    0.11017    -0.02267    -0.00763
   -0.02267     0.06574    -0.00904
   -0.00763    -0.00904     0.25554
```

Its principal masses are 3.9 along (−0.05, −0.04, 1.00), 8.4 along (0.92, −0.39, 0.03) and 18 along [1 2 0]. The conductivity mass of grains side by side is their harmonic mean, 6.95 mₑ. The Fermi level lies 0.217 eV from the edge, inside the gap, where one parabolic band of free electrons would hold 5.67×10¹⁵ per cm³. The density-of-states mass is therefore (1.00×10¹⁷/5.67×10¹⁵)^(2/3) = 6.78 mₑ.

With four different tenths of the k-points left out of the fit, though never the two at the edges, the conductivity mass is 6.878, 7.045, 6.758 and 6.956. Its largest change, 0.20 mₑ, is taken as the error from the sampling.

For electrons at 300 K, BoltzTraP2 returned these densities and conductivities, with σ/τ in 10¹⁶ S/(m s):

| Fermi level into the band (eV) | Electrons per cm³ | xx | xy | xz | yy | yz | zz |
| --- | --- | --- | --- | --- | --- | --- | --- |
| −0.230 | 1.37×10¹⁶ | 0.0292 | 0.0019 | −0.0007 | 0.0130 | −0.0009 | 0.0157 |
| −0.210 | 2.98×10¹⁶ | 0.0633 | 0.0041 | −0.0016 | 0.0281 | −0.0020 | 0.0341 |
| −0.190 | 6.45×10¹⁶ | 0.1372 | 0.0088 | −0.0035 | 0.0609 | −0.0043 | 0.0739 |
| −0.170 | 1.40×10¹⁷ | 0.2973 | 0.0191 | −0.0076 | 0.1319 | −0.0093 | 0.1601 |
| −0.150 | 3.03×10¹⁷ | 0.6442 | 0.0413 | −0.0164 | 0.2858 | −0.0202 | 0.3469 |
| −0.130 | 6.56×10¹⁷ | 1.3951 | 0.0894 | −0.0355 | 0.6189 | −0.0437 | 0.7512 |
| −0.110 | 1.42×10¹⁸ | 3.0179 | 0.1931 | −0.0769 | 1.3384 | −0.0943 | 1.6241 |
| −0.090 | 3.07×10¹⁸ | 6.5127 | 0.4151 | −0.1663 | 2.8864 | −0.2027 | 3.5014 |
| −0.070 | 6.59×10¹⁸ | 13.9836 | 0.8842 | −0.3587 | 6.1885 | −0.4319 | 7.5024 |
| −0.050 | 1.40×10¹⁹ | 29.7130 | 1.8481 | −0.7691 | 13.1097 | −0.9031 | 15.8734 |
| −0.030 | 2.93×10¹⁹ | 61.8513 | 3.7228 | −1.6294 | 27.1197 | −1.8208 | 32.7701 |
| −0.010 | 5.91×10¹⁹ | 124.0450 | 7.0263 | −3.3703 | 53.7328 | −3.4424 | 64.7761 |

Between those rows, the 1.0×10¹⁷ electrons per cm³ of a net doping of 10¹⁷ have this σ/τ, in the same unit:

```
    0.2126     0.0136    -0.0054
    0.0136     0.0943    -0.0067
   -0.0054    -0.0067     0.1145
```

Dividing by ne²/mₑ = 0.2818, also in that unit, gives 1/m in 1/mₑ:

```
    0.754     0.048    -0.019
    0.048     0.335    -0.024
   -0.019    -0.024     0.406
```

Its principal masses are 1.3 along [1 0 0], 2.4 along [0 −1 2] and 3.1 along (−0.10, 0.96, 0.25). The conductivity mass of grains side by side is their harmonic mean, 2.01 mₑ. The Fermi level lies 0.179 eV from the edge, inside the gap, where one parabolic band of free electrons would hold 2.50×10¹⁶ per cm³. The density-of-states mass is therefore (1.00×10¹⁷/2.50×10¹⁶)^(2/3) = 2.52 mₑ.

With four different tenths of the k-points left out of the fit, though never the two at the edges, the conductivity mass is 1.997, 2.014, 2.002 and 2.004. Its largest change, 0.0095 mₑ, is taken as the error from the sampling. BoltzTraP2's four fits and sums, for both carriers, took 12 s on 4 CPUs (AMD EPYC).

Hotter carriers reach further from the edge, where a band is no longer a parabola and other valleys begin:

| Carriers | T (K) | Lightest | Middle | Heaviest | Conductivity mass | Density-of-states mass |
| --- | --- | --- | --- | --- | --- | --- |
| holes | 300 | 3.90 | 8.36 | 18.0 | 6.95 | 6.78 |
| holes | 600 | 6.65 | 12.5 | 26.1 | 11.2 | 6.98 |
| holes | 900 | 9.47 | 14.7 | over 30 | 14.7 | 6.75 |
| electrons | 300 | 1.31 | 2.44 | 3.09 | 2.01 | 2.52 |
| electrons | 600 | 1.46 | 3.28 | 4.01 | 2.42 | 2.66 |
| electrons | 900 | 1.65 | 4.14 | 4.59 | 2.81 | 2.60 |

### The undoped crystal

A band holds carriers as N = 2(m kT/2πħ²)^(3/2) levels at its edge would, with m the density-of-states mass above. Heat then excites nᵢ = √(N_c N_v) exp(−E_g/2kT) of each kind. The gap is 5.249 + 2.870 = 8.119 eV, with the correction from the dielectric-dependent hybrid of r²SCAN, and is kept at its value for atoms at rest. Hybrids differ in how much exact exchange they mix in, and so in the gap. In the calculation of this polymorph's optics, HSE06 widens it by 6.145 − 5.213 = 0.932 eV. That would multiply nᵢ at 300 K by exp((2.870 − 0.932) eV/2kT), which is about 1.9×10¹⁶, and shows how uncertain nᵢ is.

| T (K) | N_c (per cm³) | N_v (per cm³) | E_g/2kT | nᵢ (per cm³) | Fermi level above the valence top (eV) |
| --- | --- | --- | --- | --- | --- |
| 300 | 1.00×10²⁰ | 4.43×10²⁰ | 157.04 | 1.33×10⁻⁴⁸ | 4.079 |
| 600 | 3.08×10²⁰ | 1.31×10²¹ | 78.52 | 5.04×10⁻¹⁴ | 4.097 |
| 900 | 5.48×10²⁰ | 2.29×10²¹ | 52.35 | 0.0207 | 4.115 |

### The Hall effect

With one kind of carrier alone, a Hall measurement gives n/r in place of the carriers' density n. With one time between collisions, the factor r is 1 for a single parabolic band, and departs from it where bands are warped or where light and heavy carriers conduct together. The sums were taken on a mesh of 105×75×45. For each carrier, S is the sum of v²(−∂f/∂E) along an axis, in 1/mₑ, and A is that of the slopes times the band's curvature in the plane of two axes, in 1/mₑ². For a field along axis 3, r₃ = A₁₂/(S₁S₂), and likewise for the others. None is given where the carriers would have to move along an axis with a mass over 3, since they would hop. A time that changes with energy would raise r. The fit and these sums took 12 s on 16 CPUs (AMD EPYC).

For electrons, axes 1, 2 and 3 lie along [−1 0 0], [0 −1 2] and (−0.10, 0.96, 0.25).

| T (K) | Per cm³ | S₁ | S₂ | S₃ | A₂₃ | A₁₃ | A₁₂ | r₃ |
| --- | --- | --- | --- | --- | --- | --- | --- | --- |
| 300 | 10¹⁷ | 0.7612 | 0.4105 | 0.3237 | 0.01847 | 0.2469 | 0.3271 | 1.05 |
| 300 | 10¹⁹ | 0.7592 | 0.4071 | 0.3220 | 0.01514 | 0.2450 | 0.3231 | 1.05 |
| 300 | 10²⁰ | 0.7440 | 0.3823 | 0.3077 | −0.01024 | 0.2292 | 0.2941 | 1.03 |
| 600 | 10¹⁷ | 0.6822 | 0.3040 | 0.2518 | −0.05365 | 0.1684 | 0.2042 | 0.98 |
| 600 | 10¹⁹ | 0.6814 | 0.3029 | 0.2511 | −0.05439 | 0.1676 | 0.2029 | 0.98 |
| 600 | 10²⁰ | 0.6740 | 0.2931 | 0.2444 | −0.06060 | 0.1603 | 0.1917 | 0.97 |
| 900 | 10¹⁷ | 0.6057 | 0.2401 | 0.2217 | −0.05503 | 0.1250 | 0.1368 | 0.94 |
| 900 | 10¹⁹ | 0.6050 | 0.2394 | 0.2213 | −0.05517 | 0.1245 | 0.1361 | 0.94 |
| 900 | 10²⁰ | 0.5982 | 0.2330 | 0.2179 | −0.05616 | 0.1200 | 0.1292 | 0.93 |

### Limits

A mass's error bar is its largest change when a tenth of the k-points is left out of the fit. That covers the sampling alone, and not the functional or the model. Along (−0.10, 0.96, 0.25) the electrons' mass is over 3, so their motion that way would be by hopping, and band transport's values along it aren't to be believed. Spin–orbit coupling is left out of S5, though heavy elements make up much of a band edge in the run that relaxed the cell, so that side's mass is uncertain. No Boltzmann mobility is given for holes. The holes' conductivity mass is over 3 electron masses, so they would go only about an atomic spacing between collisions, and band transport doesn't describe them. No Boltzmann mobility is given for electrons. It would need the static permittivity and the elastic constants of this cell from DFT. Whether the crystal can be doped is a question for its defects.

## Thermoelectric transport in Ga2Sb5F21 (S5)

The bands are VASP's, in r²SCAN, with a Hubbard U where the polymorph has one.

The values are those of state S5, which stands for the polymorph. The bands, and any rates of scattering, are those of the calculation of the carriers.

### From the bands alone

The Seebeck coefficient S is the mean entropy that a carrier takes with it, over its charge. It depends on how the time between collisions changes with energy, and not on its size, so with few carriers, all of one kind, the bands nearly settle it. Rigid bands are filled to each doping. Two simple models show how much it hangs on the scattering: one time for all carriers, and a rate in proportion to the density of states, as sound waves give. σ/τ is the conductivity for each second of that one time. A mean S is tr(σS)/tr σ, in which each direction counts by its conductivity, so off-diagonal terms can put it outside the three entries shown. The second model's rate can turn the sign of S, which is that model's doing and no prediction. Where heat excites about as many carriers as the doping gives, electrons and holes cancel in S, which then hangs on the gap and on the ratio of their times.

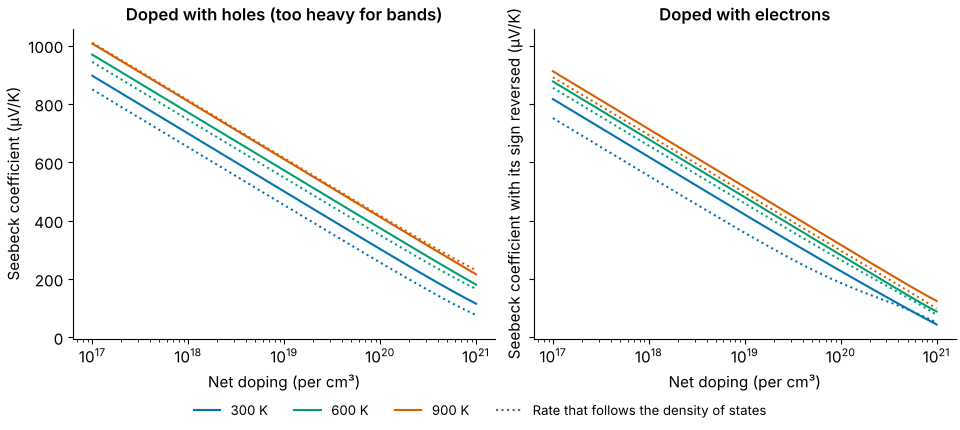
The Seebeck coefficient of Ga2Sb5F21 (S5) from its bands alone, for grains side by side. Solid lines give every carrier the same time between collisions, and dotted ones a rate of scattering in proportion to the density of states. Where the carriers are too heavy for bands, the values are only formal.

With holes, which are too heavy for band transport, so that these are formal values, BoltzTraP2's sums give the following, with S in μV/K:

| T (K) | Net doping per cm³ | Fermi level into the band (eV) | S xx | S yy | S zz | Mean S | Mean S in the second model | σ/τ (S/(m s)) |
| --- | --- | --- | --- | --- | --- | --- | --- | --- |
| 300 | 10¹⁷ | −0.217 | +917 | +890 | +895 | +896 | +849 | 4.05×10¹⁴ |
| 300 | 3×10¹⁷ | −0.189 | +822 | +796 | +800 | +802 | +755 | 1.22×10¹⁵ |
| 300 | 10¹⁸ | −0.157 | +719 | +692 | +697 | +698 | +651 | 4.05×10¹⁵ |
| 300 | 3×10¹⁸ | −0.129 | +624 | +598 | +602 | +604 | +557 | 1.22×10¹⁶ |
| 300 | 10¹⁹ | −0.098 | +521 | +494 | +498 | +500 | +453 | 4.04×10¹⁶ |
| 300 | 3×10¹⁹ | −0.069 | +426 | +399 | +404 | +406 | +359 | 1.21×10¹⁷ |
| 300 | 10²⁰ | −0.037 | +323 | +296 | +300 | +303 | +257 | 3.95×10¹⁷ |
| 300 | 3×10²⁰ | −0.004 | +231 | +203 | +207 | +210 | +166 | 1.12×10¹⁸ |
| 300 | 10²¹ | +0.039 | +134 | +108 | +110 | +115 | +76 | 3.10×10¹⁸ |
| 600 | 10¹⁷ | −0.490 | +994 | +973 | +956 | +969 | +944 | 2.52×10¹⁴ |
| 600 | 3×10¹⁷ | −0.433 | +900 | +878 | +861 | +874 | +849 | 7.57×10¹⁴ |
| 600 | 10¹⁸ | −0.371 | +796 | +775 | +757 | +770 | +746 | 2.52×10¹⁵ |
| 600 | 3×10¹⁸ | −0.314 | +701 | +680 | +663 | +676 | +651 | 7.57×10¹⁵ |
| 600 | 10¹⁹ | −0.252 | +598 | +576 | +559 | +572 | +547 | 2.52×10¹⁶ |
| 600 | 3×10¹⁹ | −0.195 | +503 | +482 | +464 | +478 | +453 | 7.53×10¹⁶ |
| 600 | 10²⁰ | −0.132 | +400 | +379 | +361 | +374 | +350 | 2.48×10¹⁷ |
| 600 | 3×10²⁰ | −0.072 | +306 | +286 | +266 | +281 | +258 | 7.23×10¹⁷ |
| 600 | 10²¹ | −0.001 | +207 | +189 | +163 | +181 | +166 | 2.17×10¹⁸ |
| 900 | 10¹⁷ | −0.778 | +1031 | +1025 | +985 | +1007 | +1010 | 1.92×10¹⁴ |
| 900 | 3×10¹⁷ | −0.693 | +937 | +931 | +890 | +912 | +916 | 5.77×10¹⁴ |
| 900 | 10¹⁸ | −0.600 | +834 | +828 | +786 | +809 | +812 | 1.92×10¹⁵ |
| 900 | 3×10¹⁸ | −0.515 | +739 | +733 | +692 | +714 | +718 | 5.77×10¹⁵ |
| 900 | 10¹⁹ | −0.421 | +636 | +630 | +588 | +610 | +614 | 1.92×10¹⁶ |
| 900 | 3×10¹⁹ | −0.336 | +541 | +535 | +493 | +516 | +520 | 5.75×10¹⁶ |
| 900 | 10²⁰ | −0.241 | +437 | +432 | +389 | +412 | +417 | 1.91×10¹⁷ |
| 900 | 3×10²⁰ | −0.154 | +343 | +338 | +294 | +318 | +325 | 5.61×10¹⁷ |
| 900 | 10²¹ | −0.051 | +241 | +239 | +190 | +216 | +230 | 1.75×10¹⁸ |

With four different tenths of the k-points left out of the fit, the mean S at 300 K and 10¹⁹ holes per cm³ is +498.4, +497.3, +497.3 and +500.2.

With electrons, BoltzTraP2's sums give the following, with S in μV/K:

| T (K) | Net doping per cm³ | Fermi level into the band (eV) | S xx | S yy | S zz | Mean S | Mean S in the second model | σ/τ (S/(m s)) |
| --- | --- | --- | --- | --- | --- | --- | --- | --- |
| 300 | 10¹⁷ | −0.179 | −828 | −806 | −806 | −817 | −751 | 1.40×10¹⁵ |
| 300 | 3×10¹⁷ | −0.150 | −733 | −711 | −711 | −722 | −657 | 4.21×10¹⁵ |
| 300 | 10¹⁸ | −0.119 | −630 | −608 | −608 | −618 | −553 | 1.40×10¹⁶ |
| 300 | 3×10¹⁸ | −0.091 | −535 | −513 | −513 | −524 | −459 | 4.21×10¹⁶ |
| 300 | 10¹⁹ | −0.059 | −432 | −410 | −410 | −421 | −358 | 1.40×10¹⁷ |
| 300 | 3×10¹⁹ | −0.029 | −338 | −316 | −317 | −327 | −270 | 4.16×10¹⁷ |
| 300 | 10²⁰ | +0.006 | −237 | −215 | −218 | −227 | −186 | 1.35×10¹⁸ |
| 300 | 3×10²⁰ | +0.047 | −148 | −125 | −130 | −138 | −124 | 3.80×10¹⁸ |
| 300 | 10²¹ | +0.130 | −55 | −28 | −28 | −44 | −51 | 1.04×10¹⁹ |
| 600 | 10¹⁷ | −0.415 | −886 | −869 | −862 | −877 | −855 | 1.16×10¹⁵ |
| 600 | 3×10¹⁷ | −0.359 | −792 | −774 | −768 | −782 | −761 | 3.49×10¹⁵ |
| 600 | 10¹⁸ | −0.296 | −688 | −671 | −664 | −678 | −657 | 1.16×10¹⁶ |
| 600 | 3×10¹⁸ | −0.239 | −593 | −576 | −569 | −584 | −562 | 3.49×10¹⁶ |
| 600 | 10¹⁹ | −0.177 | −490 | −473 | −466 | −480 | −459 | 1.16×10¹⁷ |
| 600 | 3×10¹⁹ | −0.119 | −395 | −378 | −371 | −386 | −365 | 3.47×10¹⁷ |
| 600 | 10²⁰ | −0.053 | −291 | −275 | −267 | −282 | −265 | 1.14×10¹⁸ |
| 600 | 3×10²⁰ | +0.016 | −196 | −183 | −172 | −188 | −177 | 3.27×10¹⁸ |
| 600 | 10²¹ | +0.123 | −92 | −100 | −67 | −88 | −77 | 9.33×10¹⁸ |
| 900 | 10¹⁷ | −0.668 | −915 | −926 | −892 | −912 | −891 | 1.00×10¹⁵ |
| 900 | 3×10¹⁷ | −0.582 | −820 | −831 | −797 | −817 | −797 | 3.01×10¹⁵ |
| 900 | 10¹⁸ | −0.489 | −716 | −728 | −694 | −714 | −693 | 1.00×10¹⁶ |
| 900 | 3×10¹⁸ | −0.404 | −622 | −633 | −599 | −619 | −598 | 3.01×10¹⁶ |
| 900 | 10¹⁹ | −0.310 | −518 | −530 | −495 | −515 | −495 | 1.00×10¹⁷ |
| 900 | 3×10¹⁹ | −0.224 | −423 | −435 | −401 | −421 | −400 | 2.99×10¹⁷ |
| 900 | 10²⁰ | −0.127 | −319 | −333 | −297 | −317 | −297 | 9.85×10¹⁷ |
| 900 | 3×10²⁰ | −0.031 | −224 | −244 | −201 | −223 | −203 | 2.85×10¹⁸ |
| 900 | 10²¹ | +0.101 | −118 | −164 | −99 | −124 | −99 | 8.39×10¹⁸ |

With four different tenths of the k-points left out of the fit, the mean S at 300 K and 10¹⁹ electrons per cm³ is −420.0, −420.6, −420.5 and −420.3.

### Limits

The error bar on a Seebeck coefficient from the bands alone is its largest change when a tenth of the k-points is left out of the fit. That covers the sampling alone, and not the functional or the model. Along (−0.10, 0.96, 0.25) the electrons' mass is over 3, so their motion that way would be by hopping, and band transport's values along it aren't to be believed. Spin–orbit coupling is left out of S5, though heavy elements make up much of a band edge in the run that relaxed the cell, so that side's mass is uncertain. No power factor is given for holes. The holes' conductivity mass is over 3 electron masses, so they would go only about an atomic spacing between collisions, and band transport doesn't describe them. No power factor is given for electrons. It would need the static permittivity and the elastic constants of this cell from DFT. The holes are so heavy that they may hop, and the Seebeck coefficient of a band then doesn't apply. The bands are taken as rigid, and as they are at 0 K. Whether the crystal can be doped so far, or survives these temperatures, isn't decided here.
